# Simulated properties of CsRbZn3AuH9, polymorph S15 (part 3 of 4)

The nominal charges in CsRbZn3AuH9 are Cs +1, Rb +1, Zn +2, Au +1 and H -1. A structure search gave the polymorphs and their orderings their names. “The learned potential” is the interatomic potential of that search. PET-MAD and PET-OMat are open learned potentials, and are named wherever they're used. Our DFT code, like VASP, is a plane-wave DFT code. These logs supplement a report on the compound, whose other calculations supply the inputs that aren't derived here.

## The gap against temperature of CsRbZn3AuH9 in polymorph S15

Structure: S62 (P1), 30 atoms

Atoms move even at 0 K, and that moves the band edges. The shift is found here by freezing the motion. In a supercell every phonon is given its root mean square amplitude at a temperature, with a random sign, and DFT gives the levels of that one arrangement. Each pattern of signs is calculated forward and reversed, which cancels every term that is odd in the displacements, and several patterns show how much is left of the cross terms between modes. The same signs serve at every temperature. Freezing the atoms is sound between levels that lie far more than a phonon's energy apart, and is rough for closer ones.

The levels are from VASP with r²SCAN+rVV10 at a cutoff of 500 eV. The density is summed at the one wave vector (¼, ¼, ¼) of the supercell, which can split degenerate levels a little, and the wave vectors of the band edges are added with no weight. The weighted point alone sets the Fermi level, so the occupations that VASP prints at the others mean nothing, and the edges are found by counting bands. Only differences from the same supercell at rest are used. A single edge's shift is measured from the cell's mean electrostatic potential, and only the gap's is free of that reference.

### The supercells and their phonons

A displaced supercell samples only the phonons whose waves fit it, so it should be wide in every direction. Among the multiples of the cell of its size, the roundest was taken, and a smaller one to show how much the size matters.

| Supercell | Atoms | Rows, in the cell's vectors | Lengths (Å) | Volume (Å³) |
| --- | --- | --- | --- | --- |
| Main | 120 | 1 1 −1; −1 1 1; 2 0 0 | 12.70, 12.81, 14.11 | 1945 |
| Small | 60 | −1 0 1; −1 1 0; −1 −1 0 | 10.10, 10.24, 10.77 | 972 |

The phonons come from PET-MAD, a potential learned from r²SCAN, which is the one meant here unless another is named, by displacements of 0.02 Å at DFT's lattice. Its atoms were first relaxed, and moved by at most 0.149 Å. The modes are then laid on DFT's own positions. All of that took 76 s of wall time on 16 virtual x86-64 CPUs (AMD EPYC), loading included. The main supercell has 357 modes besides the translations, of which 3 lie under 0.25 THz or are imaginary and are given no amplitude. Their frequencies in THz are:

```
0.68i 0.62i 0.15 0.46 0.65 0.75 0.86 0.86 0.88 0.92 0.96 0.98 1.00 1.08 1.12 1.13
1.16 1.17 1.18 1.20 1.24 1.24 1.25 1.29 1.31 1.34 1.37 1.39 1.39 1.39 1.45 1.48
1.48 1.52 1.54 1.55 1.60 1.63 1.63 1.67 1.69 1.71 1.72 1.72 1.73 1.76 1.77 1.82
1.86 1.86 1.91 1.92 1.95 1.96 1.97 1.99 2.00 2.02 2.03 2.07 2.09 2.12 2.14 2.15
2.18 2.20 2.22 2.26 2.29 2.29 2.30 2.31 2.31 2.38 2.39 2.46 2.50 2.52 2.55 2.62
2.63 2.68 2.70 2.73 2.75 2.76 2.79 2.84 2.90 2.92 2.94 2.95 2.98 3.33 3.37 3.42
3.46 3.50 3.52 3.59 3.60 3.64 3.64 3.66 3.66 3.73 3.73 3.74 3.78 3.84 3.87 3.92
3.94 4.13 4.14 4.15 4.18 4.68 4.71 4.79 4.80 4.88 4.90 4.91 4.92 5.07 5.07 5.09
5.09 5.18 5.18 5.19 5.22 5.32 5.32 5.32 5.34 5.54 5.54 5.54 5.55 5.62 5.64 5.65
5.66 5.97 5.98 6.01 6.01 6.05 6.06 6.09 6.11 6.97 6.98 6.99 6.99 7.88 7.89 7.92
7.99 8.02 8.05 8.09 8.12 8.34 8.38 8.38 8.40 8.58 8.60 8.83 8.96 9.28 9.32 9.37
9.40 9.63 9.80 10.13 10.19 10.68 10.74 10.79 10.90 10.96 11.10 11.27 11.28 11.46 11.50 11.52
11.54 11.84 11.91 11.95 11.95 12.27 12.50 12.66 12.70 13.16 13.17 13.24 13.29 14.00 14.26 14.28
14.31 14.32 14.46 14.47 14.57 14.66 14.89 14.95 15.25 15.38 15.41 15.51 15.56 15.56 15.58 15.76
15.80 15.90 15.97 16.01 16.09 16.28 16.45 16.46 16.51 16.51 16.54 16.58 16.59 16.65 16.91 17.00
17.21 17.23 17.32 17.41 17.54 17.91 17.93 18.07 18.20 18.31 18.50 18.57 18.70 19.25 19.38 19.39
19.43 19.45 19.45 19.48 19.53 19.63 19.63 19.68 19.72 20.73 20.78 20.91 20.94 21.17 21.18 21.26
21.29 30.35 30.38 30.52 30.52 31.62 31.62 31.93 31.94 33.10 33.20 33.20 33.24 33.85 33.85 33.97
34.01 34.23 34.38 34.45 34.48 35.39 35.44 35.47 35.53 37.62 37.72 37.72 37.87 38.58 38.61 38.62
38.80 39.45 39.47 39.61 39.69 39.80 39.84 39.89 39.98 42.22 42.28 42.32 42.33 42.88 42.93 42.94
42.96 48.18 48.18 48.42 48.52 49.09 49.13 49.17 49.18 49.53 49.56 49.67 49.75 50.35 50.35 50.56
50.61 53.53 53.54 53.54 53.57 54.32 54.32 54.39 54.41 131.34 131.35 131.36 131.39 131.78 131.78 131.78
131.81 132.05 132.07 132.07 132.08
```

A mode of angular frequency ω has the mean square amplitude σ² = (ħ/2ω) coth(ħω/2kT), in coordinates weighted by the square root of the mass. Summed over the modes, that gives each element's root mean square displacement along one axis, in pm:

| T (K) | H | Zn | Rb | Cs | Au |
| --- | --- | --- | --- | --- | --- |
| 0 | 19.2 | 5.1 | 5.7 | 5.0 | 3.6 |
| 75 | 24.5 | 7.1 | 8.4 | 8.1 | 5.6 |
| 150 | 30.2 | 9.5 | 11.5 | 11.1 | 7.7 |
| 300 | 40.1 | 13.2 | 16.2 | 15.7 | 10.8 |
| 600 | 55.3 | 18.6 | 22.8 | 22.1 | 15.3 |

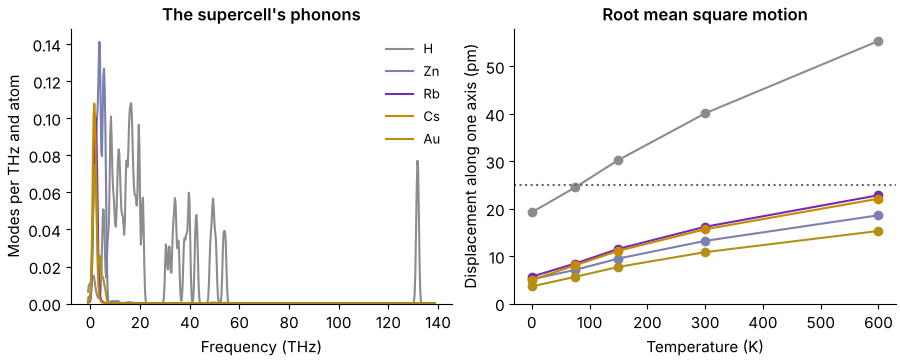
The phonons from which the supercell of 120 atoms is displaced, divided among the elements by their shares of each mode's kinetic energy (left), and each element's harmonic motion (right). Temperatures at which any element passes the dotted line aren't used.

Harmonic motion is taken as a guide only up to 25 pm, and the supercells are displaced as at 0 K.

### The main supercell, of 120 atoms

At rest its 656 electrons fill 328 bands. VASP's settings, its cycles and its levels round the gap were:

```
ENCUT = 500
EDIFF = 3.6e-05
NBANDS = 436
ISMEAR = 0
SIGMA = 0.02
METAGGA = R2SCAN
LUSE_VDW = True
BPARAM = 11.95
CPARAM = 0.0093
ISYM = -1
```

```
       N       E                     dE             d eps       ncg     rms          rms(c)
DAV:   1    -0.119872611216E+04   -0.11987E+04   -0.66449E-04  2715   0.592E-02    0.413E-01
DAV:   2    -0.119872612030E+04   -0.81402E-05   -0.94947E-05  2070   0.425E-02    0.456E-01
DAV:   3    -0.119872613137E+04   -0.11067E-04   -0.23669E-05  1320   0.492E-02    0.765E-01
DAV:   4    -0.119872611692E+04    0.14452E-04   -0.46837E-05  1260   0.102E-01    0.200E-01
DAV:   5    -0.119872611833E+04   -0.14127E-05   -0.21693E-05  1245   0.204E-02    0.102E-01
DAV:   6    -0.119872612034E+04   -0.20076E-05   -0.14095E-05  1170   0.182E-02    0.101E-01
DAV:   7    -0.119872612012E+04    0.21422E-06   -0.71553E-06  1080   0.167E-02    0.837E-02
DAV:   8    -0.119872612001E+04    0.11586E-06   -0.53122E-06  1080   0.121E-02    0.809E-02
DAV:   9    -0.119872611950E+04    0.50753E-06   -0.38867E-06  1080   0.234E-02    0.543E-02
DAV:  10    -0.119872612089E+04   -0.13892E-05   -0.64091E-06  1080   0.146E-02    0.409E-02
DAV:  11    -0.119872612158E+04   -0.69261E-06   -0.60269E-06  1080   0.118E-02    0.293E-02
DAV:  12    -0.119872612218E+04   -0.59760E-06   -0.41912E-06  1080   0.105E-02
   1 F= -.11987261E+04 E0= -.11987261E+04  d E =-.107149E-16
```

```
 k-point     2 :       0.0000    0.0000    0.0000
  band No.  band energies     occupation
    323       0.3719      2.00000
    324       0.4570      2.00000
    325       0.5925      2.00000
    326       0.6523      2.00000
    327       1.9413      0.00000
    328       2.1362      0.00000
    329       2.9247      0.00000
    330       3.0587      0.00000
    331       3.1890      0.00000
    332       3.2167      0.00000
    333       3.6141      0.00000
    334       3.6675      0.00000
```

In the supercell's zone the valence edge lies at Γ, and the conduction edge at Γ. The gap at rest is 2.9247 − 2.1362 = 0.7885 eV, the energy is −1198.7261 eV, and the root mean square force 0.015 eV/Å.

Vibrations mix levels that are closer than a phonon's energy, which here reaches 546 meV. So each edge is followed as the mean of a group of levels, cut off at the widest spacing that starts within 100 meV of the edge and ends beyond 35 meV. That is one level for the valence edge, at 2.1362 eV, and one level for the conduction edge, at 2.9247 eV. Their separation at rest is 0.7885 eV, and its change is taken as the gap's shift.

#### Main supercell at 0 K

Pattern 1, forward: 39 cycles, energy −1191.2513 eV, root mean square force 0.828 eV/Å.

```
 k-point     2 :       0.0000    0.0000    0.0000
  band No.  band energies     occupation
    323       0.4617      2.00000
    324       0.5477      2.00000
    325       0.6479      2.00000
    326       0.6890      2.00000
    327       1.9177      0.00000
    328       2.1124      0.00000
    329       2.8542      0.00000
    330       2.9476      0.00000
    331       3.0901      0.00000
    332       3.2904      0.00000
    333       3.4507      0.00000
    334       3.5772      0.00000
```

Pattern 1, reversed: 30 cycles, energy −1190.2505 eV, root mean square force 0.849 eV/Å.

```
 k-point     2 :       0.0000    0.0000    0.0000
  band No.  band energies     occupation
    323       0.3275      2.00000
    324       0.4433      2.00000
    325       0.7196      2.00000
    326       0.7894      2.00000
    327       1.8884      0.00000
    328       2.1190      0.00000
    329       2.7371      0.00000
    330       2.9469      0.00000
    331       3.0260      0.00000
    332       3.0674      0.00000
    333       3.3407      0.00000
    334       3.5299      0.00000
```

Pattern 2, forward: 70 cycles, energy −1190.8938 eV, root mean square force 0.879 eV/Å.

```
 k-point     2 :       0.0000    0.0000    0.0000
  band No.  band energies     occupation
    323       0.4396      2.00000
    324       0.5676      2.00000
    325       0.7501      2.00000
    326       0.8083      2.00000
    327       1.9542      0.00000
    328       2.1666      0.00000
    329       2.8474      0.00000
    330       3.0541      0.00000
    331       3.2026      0.00000
    332       3.2580      0.00000
    333       3.5066      0.00000
    334       3.5910      0.00000
```

Pattern 2, reversed: 15 cycles, energy −1189.6175 eV, root mean square force 0.988 eV/Å.

```
 k-point     2 :       0.0000    0.0000    0.0000
  band No.  band energies     occupation
    323       0.4646      2.00000
    324       0.4722      2.00000
    325       0.5973      2.00000
    326       0.7643      2.00000
    327       1.8348      0.00000
    328       2.0379      0.00000
    329       2.8073      0.00000
    330       2.9451      0.00000
    331       3.0118      0.00000
    332       3.1296      0.00000
    333       3.4768      0.00000
    334       3.5499      0.00000
```

Pattern 3, forward: 14 cycles, energy −1189.8583 eV, root mean square force 0.897 eV/Å.

```
 k-point     2 :       0.0000    0.0000    0.0000
  band No.  band energies     occupation
    323       0.5230      2.00000
    324       0.5872      2.00000
    325       0.6400      2.00000
    326       0.6877      2.00000
    327       1.9137      0.00000
    328       2.1467      0.00000
    329       2.8146      0.00000
    330       2.9236      0.00000
    331       2.9758      0.00000
    332       3.0704      0.00000
    333       3.3503      0.00000
    334       3.4063      0.00000
```

Pattern 3, reversed: 33 cycles, energy −1191.4765 eV, root mean square force 0.849 eV/Å.

```
 k-point     2 :       0.0000    0.0000    0.0000
  band No.  band energies     occupation
    323       0.4423      2.00000
    324       0.5171      2.00000
    325       0.6244      2.00000
    326       0.7529      2.00000
    327       1.8495      0.00000
    328       2.1404      0.00000
    329       2.8888      0.00000
    330       3.0319      0.00000
    331       3.1172      0.00000
    332       3.2499      0.00000
    333       3.5564      0.00000
    334       3.7107      0.00000
```

| Pattern | Separation, forward (eV) | Reversed (eV) | Their mean (eV) | Less that at rest (meV) | Valence edge's shift (meV) | Conduction edge's shift (meV) |
| --- | --- | --- | --- | --- | --- | --- |
| 1 | 0.7418 | 0.6181 | 0.6799 | −108.6 | −20.5 | −129.0 |
| 2 | 0.6808 | 0.7694 | 0.7251 | −63.4 | −34.0 | −97.4 |
| 3 | 0.6679 | 0.7484 | 0.7081 | −80.4 | +7.4 | −73.0 |

The mean shift of the gap is −84.1 meV, with a standard error of 13.2 meV over the 3 patterns.

### The small supercell, of 60 atoms

At rest its 328 electrons fill 164 bands. VASP's settings, its cycles and its levels round the gap were:

```
ENCUT = 500
EDIFF = 1.8e-05
NBANDS = 218
ISMEAR = 0
SIGMA = 0.02
METAGGA = R2SCAN
LUSE_VDW = True
BPARAM = 11.95
CPARAM = 0.0093
ISYM = -1
```

```
       N       E                     dE             d eps       ncg     rms          rms(c)
DAV:   1     0.505639872527E+04    0.50564E+04   -0.12447E+05  1110   0.216E+03
DAV:   2     0.112274969973E+04   -0.39336E+04   -0.36175E+04  1080   0.826E+02
DAV:   3    -0.347079038736E+03   -0.14698E+04   -0.13953E+04  1350   0.431E+02
DAV:   4    -0.667579770030E+03   -0.32050E+03   -0.30080E+03  1530   0.240E+02
DAV:   5    -0.708193386036E+03   -0.40614E+02   -0.39661E+02  1635   0.932E+01
DAV:   6    -0.711747189429E+03   -0.35538E+01   -0.35201E+01  1575   0.260E+01    0.196E+02
DAV:   7    -0.613727707317E+03    0.98019E+02   -0.28605E+01  1500   0.446E+01    0.131E+02
DAV:   8    -0.605626464956E+03    0.81012E+01   -0.13199E+01  1740   0.222E+01    0.198E+01
DAV:   9    -0.605122156586E+03    0.50431E+00   -0.40875E+00  1560   0.707E+00    0.178E+01
DAV:  10    -0.601109625398E+03    0.40125E+01   -0.36322E+00  1665   0.141E+01    0.191E+01
DAV:  11    -0.599473901282E+03    0.16357E+01   -0.55765E+00  1650   0.108E+01    0.159E+01
DAV:  12    -0.598684670480E+03    0.78923E+00   -0.17109E+00  1665   0.707E+00    0.652E+00
DAV:  13    -0.598648428445E+03    0.36242E-01   -0.94048E-01  1620   0.562E+00    0.820E+00
DAV:  14    -0.598697168454E+03   -0.48740E-01   -0.17095E-01  1515   0.173E+00    0.916E+00
DAV:  15    -0.598644480082E+03    0.52688E-01   -0.11597E-01  1485   0.466E+00    0.515E+00
DAV:  16    -0.598650395559E+03   -0.59155E-02   -0.17897E-01  1560   0.556E+00    0.392E+00
DAV:  17    -0.598652197822E+03   -0.18023E-02   -0.64048E-02  1650   0.188E+00    0.530E+00
DAV:  18    -0.598648341253E+03    0.38566E-02   -0.91810E-03  1740   0.123E+00    0.474E+00
DAV:  19    -0.598643010703E+03    0.53306E-02   -0.35431E-02  1500   0.280E+00    0.214E+00
DAV:  20    -0.598642453297E+03    0.55741E-03   -0.13496E-02  1620   0.873E-01    0.131E+00
DAV:  21    -0.598641608624E+03    0.84467E-03   -0.25552E-03  1710   0.263E-01    0.594E-01
DAV:  22    -0.598641120250E+03    0.48837E-03   -0.21567E-03  1635   0.310E-01    0.218E+00
DAV:  23    -0.598641190107E+03   -0.69857E-04   -0.94495E-04  1695   0.289E-01    0.215E+00
DAV:  24    -0.598640832447E+03    0.35766E-03   -0.67825E-04  1560   0.427E-01    0.811E-01
DAV:  25    -0.598640749142E+03    0.83305E-04   -0.11803E-03  1590   0.319E-01    0.116E+00
DAV:  26    -0.598640643094E+03    0.10605E-03   -0.31437E-04  1440   0.182E-01    0.666E-01
DAV:  27    -0.598640608278E+03    0.34815E-04   -0.43173E-05   840   0.190E-01    0.437E-01
DAV:  28    -0.598640590194E+03    0.18084E-04   -0.10688E-04   990   0.122E-01    0.380E-01
DAV:  29    -0.598640581246E+03    0.89481E-05   -0.35796E-05   675   0.459E-02
   1 F= -.59864058E+03 E0= -.59864058E+03  d E =-.168680E-33
```

```
 k-point     2 :      -0.5000   -0.5000   -0.5000
  band No.  band energies     occupation
    159      -0.1749      2.00000
    160      -0.0199      2.00000
    161       0.3828      2.00000
    162       0.5339      2.00000
    163       0.5998      2.00000
    164       2.1252      2.00000
    165       2.9123      0.00000
    166       3.2740      0.00000
    167       3.6148      0.00000
    168       3.8185      0.00000
    169       3.9344      0.00000
    170       4.5557      0.00000
```

In the supercell's zone the valence edge lies at (−0.5, −0.5, −0.5), and the conduction edge at (−0.5, −0.5, −0.5). The gap at rest is 2.9123 − 2.1252 = 0.7871 eV, the energy is −598.6406 eV, and the root mean square force 0.046 eV/Å.

Vibrations mix levels that are closer than a phonon's energy, which here reaches 546 meV. So each edge is followed as the mean of a group of levels, cut off at the widest spacing that starts within 100 meV of the edge and ends beyond 35 meV. That is one level for the valence edge, at 2.1252 eV, and one level for the conduction edge, at 2.9123 eV. Their separation at rest is 0.7871 eV, and its change is taken as the gap's shift.

#### Small supercell at 0 K

Pattern 1, forward: 12 cycles, energy −594.7326 eV, root mean square force 0.985 eV/Å.

```
 k-point     2 :      -0.5000   -0.5000   -0.5000
  band No.  band energies     occupation
    159      -0.0053      2.00000
    160       0.0614      2.00000
    161       0.5493      2.00000
    162       0.6530      2.00000
    163       0.7660      2.00000
    164       2.1792      2.00000
    165       2.8890      0.00000
    166       3.2473      0.00000
    167       3.5522      0.00000
    168       3.7131      0.00000
    169       3.9061      0.00000
    170       4.4106      0.00000
```

Pattern 1, reversed: 12 cycles, energy −594.2849 eV, root mean square force 1.077 eV/Å.

```
 k-point     2 :      -0.5000   -0.5000   -0.5000
  band No.  band energies     occupation
    159      -0.1730      2.00000
    160      -0.0263      2.00000
    161       0.2651      2.00000
    162       0.4644      2.00000
    163       0.5743      2.00000
    164       2.0385      2.00000
    165       2.8149      0.00000
    166       3.1814      0.00000
    167       3.4863      0.00000
    168       3.7315      0.00000
    169       3.9377      0.00000
    170       4.1663      0.00000
```

Pattern 2, forward: 31 cycles, energy −595.0117 eV, root mean square force 0.936 eV/Å.

```
 k-point     2 :      -0.5000   -0.5000   -0.5000
  band No.  band energies     occupation
    159      -0.1056      2.00000
    160      -0.0623      2.00000
    161       0.3800      2.00000
    162       0.4528      2.00000
    163       0.5429      2.00000
    164       2.0016      2.00000
    165       2.8369      0.00000
    166       3.1425      0.00000
    167       3.4808      0.00000
    168       3.8259      0.00000
    169       3.8926      0.00000
    170       4.2963      0.00000
```

Pattern 2, reversed: 12 cycles, energy −594.6210 eV, root mean square force 0.954 eV/Å.

```
 k-point     2 :      -0.5000   -0.5000   -0.5000
  band No.  band energies     occupation
    159      -0.0962      2.00000
    160      -0.0105      2.00000
    161       0.4665      2.00000
    162       0.6266      2.00000
    163       0.7704      2.00000
    164       2.2032      2.00000
    165       2.8673      0.00000
    166       3.1816      0.00000
    167       3.4414      0.00000
    168       3.6866      0.00000
    169       3.8766      0.00000
    170       4.1519      0.00000
```

| Pattern | Separation, forward (eV) | Reversed (eV) | Their mean (eV) | Less that at rest (meV) | Valence edge's shift (meV) | Conduction edge's shift (meV) |
| --- | --- | --- | --- | --- | --- | --- |
| 1 | 0.7098 | 0.7764 | 0.7431 | −44.0 | −16.4 | −60.4 |
| 2 | 0.8353 | 0.6641 | 0.7497 | −37.4 | −22.8 | −60.2 |

The mean shift of the gap is −40.7 meV, with a standard error of 3.3 meV over the 2 patterns.

### Wider groups of levels

Displacements also make the edge's levels repel those a little further out. That narrows the gap in the real crystal too, but a supercell holds only a few of those levels, and one that happens to lie close can push far too hard. In a flat band the outermost level is also just that of the site which the displacements favour most. The mean of a wider group, cut off at the widest spacing between 0.15 and 0.35 eV from the edge, has none of these effects among its own levels, real or not, though it keeps those with deeper ones, and may take in other bands that move differently. Its difference from the edge's own shift is counted as an error. In the main supercell the wide groups have 2 and 4 of the valence and conduction levels, whose means lie 1.0585 eV apart at rest. In the small supercell the wide groups have 1 and 1 of the valence and conduction levels, whose means lie 0.7871 eV apart at rest.

| Supercell | T (K) | Pattern | Separation, forward (eV) | Reversed (eV) | Their mean less that at rest (meV) |
| --- | --- | --- | --- | --- | --- |
| Main | 0 | 1 | 1.0305 | 0.9406 | −72.9 |
| Main | 0 | 2 | 1.0301 | 1.0371 | −24.9 |
| Main | 0 | 3 | 0.9159 | 1.0770 | −62.1 |
| Small | 0 | 1 | 0.7098 | 0.7764 | −44.0 |
| Small | 0 | 2 | 0.8353 | 0.6641 | −37.4 |

### The amplitudes against DFT's forces

The displaced supercells also test the amplitudes. DFT's forces F do the work W = −F·u against the displacements u, which for harmonic motion is twice the energy E above rest. So 2E − W/2 is the quadratic part of DFT's energy, which should equal the potential's harmonic energy, and W/2 − E is the quartic part.

| T (K) | Pattern | Potential's harmonic energy (eV) | E, mean of the pair (eV) | W, mean of the pair (eV) | Quadratic part (eV) | Quartic part (eV) |
| --- | --- | --- | --- | --- | --- | --- |
| 0 | 1 | 6.943 | 7.975 | 17.234 | 7.333 | 0.642 |
| 0 | 2 | 6.943 | 8.470 | 18.469 | 7.707 | 0.764 |
| 0 | 3 | 6.943 | 8.059 | 17.056 | 7.589 | 0.469 |

The mean work over twice the potential's mean harmonic energy is r = 1.267 at 0 K. A ratio above 1, from either part, means that DFT's own amplitudes would be smaller. Their squares, and with them the shift, go as 1/√r at 0 K and nearer to 1/r when warm.

### Along molecular dynamics at 300 K

Harmonic displacements can strain bonds that real motion would keep, both because they run in straight lines and because the potential's modes are laid on DFT's positions, which aren't quite its own. As a check, the main supercell was also run by classical Langevin dynamics in PET-MAD at the static lattice, in steps of 3 fs. Its 11.4 ps took 842 s of wall time on 16 virtual x86-64 CPUs (AMD EPYC), loading included. Every atom was given a mass of 30 u, which leaves classical averages over positions unchanged. This has the potential's full anharmonicity, and no zero-point motion. The shifts are measured from the potential's own structure at rest, which cancels part of its error in the structure. In DFT that structure lies +0.446 eV from the one used above, with a root mean square force of 0.121 eV/Å, and its levels were:

```
 k-point     2 :       0.0000    0.0000    0.0000
  band No.  band energies     occupation
    323       0.3640      2.00000
    324       0.4443      2.00000
    325       0.8004      2.00000
    326       0.8688      2.00000
    327       2.1301      0.00000
    328       2.3317      0.00000
    329       2.9676      0.00000
    330       3.1738      0.00000
    331       3.2399      0.00000
    332       3.2994      0.00000
    333       3.6348      0.00000
    334       3.7190      0.00000
```

Its gap is 0.6359 eV, −152.6 meV from that of DFT's structure. As above, the valence edge is the mean of 1 and the conduction edge of 1 of its levels, and their separation is 2.9676 − 2.3317 = 0.6359 eV.

Snapshot 1, at 3 ps:

```
 k-point     2 :       0.0000    0.0000    0.0000
  band No.  band energies     occupation
    323       0.6249      2.00000
    324       0.7254      2.00000
    325       0.7605      2.00000
    326       1.4502      2.00000
    327       2.1396      2.00000
    328       2.6357      0.00000
    329       2.8280      0.00000
    330       3.0717      0.00000
    331       3.2070      0.00000
    332       3.3578      0.00000
    333       3.5853      0.00000
    334       3.6697      0.00000
```

Snapshot 2, at 4.2 ps:

```
 k-point     2 :       0.0000    0.0000    0.0000
  band No.  band energies     occupation
    323       0.5713      2.00000
    324       0.7025      2.00000
    325       0.9949      2.00000
    326       1.1065      2.00000
    327       2.2545      0.00000
    328       2.4207      0.00000
    329       3.0682      0.00000
    330       3.1501      0.00000
    331       3.2361      0.00000
    332       3.4667      0.00000
    333       3.7060      0.00000
    334       3.7648      0.00000
```

Snapshot 3, at 5.4 ps:

```
 k-point     2 :       0.0000    0.0000    0.0000
  band No.  band energies     occupation
    323       0.6014      2.00000
    324       0.6507      2.00000
    325       0.8942      2.00000
    326       1.3680      2.00000
    327       2.2374      0.80909
    328       2.5471      0.00000
    329       2.9470      0.00000
    330       3.1744      0.00000
    331       3.1826      0.00000
    332       3.3152      0.00000
    333       3.5031      0.00000
    334       3.6755      0.00000
```

Snapshot 4, at 6.6 ps:

```
 k-point     2 :       0.0000    0.0000    0.0000
  band No.  band energies     occupation
    323       0.5859      2.00000
    324       0.6465      2.00000
    325       1.0915      2.00000
    326       1.1807      2.00000
    327       2.3072      0.00000
    328       2.4929      0.00000
    329       2.8636      0.00000
    330       3.1715      0.00000
    331       3.3090      0.00000
    332       3.5644      0.00000
    333       3.6634      0.00000
    334       3.7936      0.00000
```

Snapshot 5, at 7.8 ps:

```
 k-point     2 :       0.0000    0.0000    0.0000
  band No.  band energies     occupation
    323       0.5287      2.00000
    324       0.6736      2.00000
    325       0.7759      2.00000
    326       1.1840      2.00000
    327       2.0756      0.00000
    328       2.4268      0.00000
    329       2.8854      0.00000
    330       3.0274      0.00000
    331       3.3124      0.00000
    332       3.3567      0.00000
    333       3.5252      0.00000
    334       3.6230      0.00000
```

Snapshot 6, at 9 ps:

```
 k-point     2 :       0.0000    0.0000    0.0000
  band No.  band energies     occupation
    323       0.5092      2.00000
    324       0.6060      2.00000
    325       0.7676      2.00000
    326       0.9403      2.00000
    327       2.1067      0.00000
    328       2.3308      0.00000
    329       2.8800      0.00000
    330       2.9924      0.00000
    331       3.2422      0.00000
    332       3.3254      0.00000
    333       3.6282      0.00000
    334       3.7003      0.00000
```

Snapshot 7, at 10.2 ps:

```
 k-point     2 :       0.0000    0.0000    0.0000
  band No.  band energies     occupation
    323       0.5446      2.00000
    324       0.7891      2.00000
    325       0.9575      2.00000
    326       1.2244      2.00000
    327       2.2398      0.15623
    328       2.5392      0.00000
    329       2.8042      0.00000
    330       3.0845      0.00000
    331       3.3010      0.00000
    332       3.4098      0.00000
    333       3.5888      0.00000
    334       3.6992      0.00000
```

Snapshot 8, at 11.4 ps:

```
 k-point     2 :       0.0000    0.0000    0.0000
  band No.  band energies     occupation
    323       0.5784      2.00000
    324       0.6873      2.00000
    325       0.9658      2.00000
    326       1.0459      2.00000
    327       2.2243      0.00000
    328       2.4525      0.00000
    329       2.9723      0.00000
    330       3.0883      0.00000
    331       3.3686      0.00000
    332       3.4094      0.00000
    333       3.6830      0.00000
    334       3.7262      0.00000
```

| Snapshot | Potential's energy above rest (eV) | DFT's (eV) | Valence edge (eV) | Conduction edge (eV) | Shift of their separation (meV) | The same by the wide groups (meV) |
| --- | --- | --- | --- | --- | --- | --- |
| 1 | 4.707 | 5.114 | 2.6357 | 2.8280 | −443.6 | −210.8 |
| 2 | 4.724 | 4.935 | 2.4207 | 3.0682 | +11.6 | −46.6 |
| 3 | 5.360 | 5.912 | 2.5471 | 2.9470 | −236.0 | −176.7 |
| 4 | 5.134 | 5.685 | 2.4929 | 2.8636 | −265.2 | −112.2 |
| 5 | 4.871 | 5.010 | 2.4268 | 2.8854 | −177.3 | −45.0 |
| 6 | 3.977 | 3.762 | 2.3308 | 2.8800 | −86.7 | −48.0 |
| 7 | 5.348 | 5.919 | 2.5392 | 2.8042 | −370.9 | −178.9 |
| 8 | 4.657 | 4.923 | 2.4525 | 2.9723 | −116.1 | −68.0 |

The mean shift is −210.5 meV, with a standard error of 53.2 meV over the 8 snapshots. The wide groups, of 2 and 4 levels, give −110.8 meV, and that difference, the standard error and the difference between the two gaps at rest make an error bar of 189.9 meV in quadrature. DFT's mean energy above rest is 1.06 times the potential's. In the snapshots the root mean square displacements along one axis are 45.8 pm for H, 20.9 pm for Zn, 29.5 pm for Rb, 24.6 pm for Cs and 14.3 pm for Au, and the farthest that any atom lies from its site is 2.72 Å.

### Polar waves longer than the supercell

A periodic supercell holds no wave longer than itself, and so misses the long-range field of those longitudinal optical phonons, which binds a free electron and a free hole. That part is added by Fröhlich's model, to lowest order, over a sphere of wave vectors with the volume of the supercell's zone. Its radius is q = (6π²/1945)^(1/3) = 0.3123 Å⁻¹. A phonon of energy ħω and strength s moves an edge of mass m into the gap by s (e²k/π) [(n + 1) arctan(q/k) + (n/2) ln|(q − k)/(q + k)|], where k = √(2mω/ħ), n is its Bose occupation and e² = 14.400 eV Å. The second term, for absorption, works against the first, so this part need not grow on warming. Its singularity at q = k is rounded off over a tenth of k.

The phonons and strengths are the poles of the inverse of the direction-averaged permittivity, from this structure's Born charges, modes at Γ and electronic permittivity, ε∞ = 6.260. Those three are taken from the calculation of the permittivity and Born charges, by perturbation theory and finite displacements. The strengths add up to 0.0569, which is 1/ε∞ less the inverse of the static permittivity. The bands' curvatures are second differences of VASP's r²SCAN levels in the relaxed structure, at each edge and 0.05 Å⁻¹ to either side of it:

| Inverse mass (1/mₑ) | Along x | Along y | Along z |
| --- | --- | --- | --- |
| Holes | 0.441 | 11.244 | 0.567 |
| Electrons | 0.073 | 12.084 | 0.462 |

The masses are the inverses of these, and are capped at 50 electron masses. An inverse mass under 0.1 means that the level moves by under 1 meV over that step, or the wrong way, so it shows little more than that the band is flat there. The formula is averaged over 400 directions d, along each of which the inverse mass is the sum of d²/m over x, y and z.

| Phonon (meV) | Strength s | Hole at 0 K (meV) | Electron at 0 K (meV) | Hole at 300 K (meV) | Electron at 300 K (meV) |
| --- | --- | --- | --- | --- | --- |
| 4.09 | 0.0006 | 0.1 | 0.1 | 0.6 | 0.6 |
| 4.38 | 0.0039 | 0.6 | 0.7 | 3.7 | 4.1 |
| 5.02 | 0.0032 | 0.5 | 0.6 | 2.8 | 3.1 |
| 5.50 | 0.0001 | 0.0 | 0.0 | 0.1 | 0.1 |
| 6.32 | 0.0002 | 0.0 | 0.0 | 0.1 | 0.1 |
| 6.61 | 0.0003 | 0.0 | 0.1 | 0.2 | 0.2 |
| 7.28 | 0.0002 | 0.0 | 0.0 | 0.1 | 0.1 |
| 7.71 | 0.0023 | 0.5 | 0.5 | 1.7 | 1.8 |
| 7.98 | 0.0019 | 0.4 | 0.4 | 1.4 | 1.5 |
| 8.19 | 0.0010 | 0.2 | 0.2 | 0.7 | 0.8 |
| 9.08 | 0.0003 | 0.1 | 0.1 | 0.2 | 0.3 |
| 9.55 | 0.0003 | 0.1 | 0.1 | 0.2 | 0.2 |
| 9.78 | 0.0007 | 0.2 | 0.2 | 0.5 | 0.5 |
| 10.30 | 0.0036 | 0.8 | 0.9 | 2.4 | 2.5 |
| 10.95 | 0.0001 | 0.0 | 0.0 | 0.1 | 0.1 |
| 11.91 | 0.0028 | 0.7 | 0.8 | 1.8 | 1.9 |
| 12.50 | 0.0015 | 0.4 | 0.4 | 0.9 | 1.0 |
| 15.38 | 0.0019 | 0.5 | 0.6 | 1.1 | 1.2 |
| 16.59 | 0.0003 | 0.1 | 0.1 | 0.2 | 0.2 |
| 17.27 | 0.0024 | 0.7 | 0.8 | 1.4 | 1.4 |
| 19.47 | 0.0002 | 0.1 | 0.1 | 0.1 | 0.1 |
| 22.90 | 0.0002 | 0.1 | 0.1 | 0.1 | 0.1 |
| 23.62 | 0.0004 | 0.1 | 0.1 | 0.2 | 0.2 |
| 24.17 | 0.0001 | 0.0 | 0.0 | 0.1 | 0.1 |
| 25.69 | 0.0006 | 0.2 | 0.2 | 0.3 | 0.3 |
| 36.96 | 0.0001 | 0.1 | 0.1 | 0.1 | 0.1 |
| 37.34 | 0.0005 | 0.2 | 0.2 | 0.3 | 0.3 |
| 43.58 | 0.0002 | 0.1 | 0.1 | 0.1 | 0.1 |
| 45.38 | 0.0007 | 0.3 | 0.3 | 0.4 | 0.4 |
| 58.41 | 0.0004 | 0.2 | 0.2 | 0.2 | 0.2 |
| 64.51 | 0.0014 | 0.7 | 0.7 | 0.7 | 0.8 |
| 65.34 | 0.0003 | 0.1 | 0.2 | 0.2 | 0.2 |
| 68.97 | 0.0015 | 0.8 | 0.8 | 0.8 | 0.8 |
| 72.29 | 0.0004 | 0.2 | 0.2 | 0.2 | 0.2 |
| 73.74 | 0.0003 | 0.1 | 0.1 | 0.1 | 0.1 |
| 75.33 | 0.0009 | 0.5 | 0.5 | 0.5 | 0.5 |
| 78.85 | 0.0002 | 0.1 | 0.1 | 0.1 | 0.1 |
| 79.88 | 0.0017 | 0.9 | 1.0 | 0.9 | 1.0 |
| 81.21 | 0.0041 | 2.2 | 2.3 | 2.3 | 2.4 |
| 82.53 | 0.0036 | 2.0 | 2.1 | 2.1 | 2.1 |
| 89.68 | 0.0009 | 0.5 | 0.6 | 0.5 | 0.6 |
| 92.04 | 0.0018 | 1.1 | 1.1 | 1.1 | 1.1 |
| 106.08 | 0.0006 | 0.4 | 0.4 | 0.4 | 0.4 |
| 128.27 | 0.0006 | 0.4 | 0.4 | 0.4 | 0.4 |
| 132.30 | 0.0003 | 0.2 | 0.2 | 0.2 | 0.2 |
| 139.21 | 0.0003 | 0.2 | 0.2 | 0.2 | 0.2 |
| 140.60 | 0.0005 | 0.3 | 0.3 | 0.3 | 0.3 |
| 150.77 | 0.0020 | 1.4 | 1.4 | 1.4 | 1.4 |
| 162.50 | 0.0005 | 0.3 | 0.3 | 0.3 | 0.3 |
| 164.29 | 0.0009 | 0.6 | 0.7 | 0.6 | 0.7 |
| 184.77 | 0.0004 | 0.3 | 0.3 | 0.3 | 0.3 |
| 190.05 | 0.0002 | 0.2 | 0.2 | 0.2 | 0.2 |
| 197.50 | 0.0008 | 0.6 | 0.6 | 0.6 | 0.6 |
| 200.23 | 0.0004 | 0.3 | 0.3 | 0.3 | 0.3 |
| 200.82 | 0.0002 | 0.1 | 0.1 | 0.1 | 0.1 |
| 203.33 | 0.0004 | 0.3 | 0.3 | 0.3 | 0.3 |
| 216.36 | 0.0002 | 0.1 | 0.1 | 0.1 | 0.1 |
| 220.39 | 0.0002 | 0.2 | 0.2 | 0.2 | 0.2 |
| Sum | 0.0569 | 22.6 | 24.0 | 37.6 | 39.7 |

Both edges move into the gap, so its shift is minus their sum. A band isn't parabolic over the whole sphere, so the sum is repeated with every mass halved and doubled, and the larger change is its error bar.

| T (K) | Shift of the gap (meV) | With the masses halved | Doubled | Error bar |
| --- | --- | --- | --- | --- |
| 0 | −46.6 | −35.7 | −59.4 | 12.8 |
| 300 | −77.2 | −59.1 | −97.8 | 20.6 |

Fröhlich's coupling constant, the sum of s e²k/2ħω averaged over directions, is 1.03 for holes and 1.18 for electrons with these masses. The carriers' calculation uses its own bands' thermally averaged masses and one effective phonon, so its constants differ.

### Thermal expansion

The supercells keep the static lattice. In the calculation of compression and biaxial strain, VASP's relaxations under pressure changed this polymorph's gap by dE/d ln V = 1.30 eV. The calculation of thermal expansion and heat capacity works to first order in the phonons' Grüneisen tensors, in the structure search's learned potential, which isn't PET-MAD. It gave the volume's expansion coefficient, in 10⁻⁶/K, as 68.6 at 100 K, 89.7 at 200 K and 98.7 at 300 K. That is joined by straight lines from zero at 0 K and integrated. This leaves out the expansion by zero-point motion, and takes the cell to swell in the shape in which it shrinks under pressure.

| T (K) | ΔV/V | Shift of the gap (meV) |
| --- | --- | --- |
| 300 | 0.02076 | 1.30 eV × 0.02076 = +26.9 |

### Error bars and the sum

The sampling error is the standard error over the patterns. The error from the choice of levels is the difference from the wide groups' mean shifts, of −53.3 meV at 0 K. The error from the size is the difference between the two supercells' wide groups at 0 K, |−53.3 − (−40.7)| = 12.6 meV, or that difference's standard error of 14.9 meV if it is more. It includes the smaller supercell's sampling noise and its coarser sum over the electrons' wave vectors, and tests no direction in which the two are equally long. At another temperature it is multiplied by the ratio of the wide groups' shifts, capped at 2. The error from the amplitudes is the shift times |1/√r − 1| at 0 K, and times |1/r − 1| above.

| T (K) | Sampling (meV) | Choice of levels (meV) | Supercell's size, by the wider groups (meV) | Amplitudes (meV) | In quadrature (meV) | DFT's restoring work over the harmonic one |
| --- | --- | --- | --- | --- | --- | --- |
| 0 | 13.2 | 30.8 | 14.9 | 9.4 | 37.8 | 1.27 |

The parts add up as follows, and their bars in quadrature.

| T (K) | In the supercell (meV) | By longer polar waves (meV) | By expansion (meV) | In all (meV) |
| --- | --- | --- | --- | --- |
| 0 | −84 ± 38 | −47 ± 13 | 0 | −131 ± 40 |
| 300, by classical dynamics | −211 ± 190 | −77 ± 21 | +27 | −261 ± 191 |

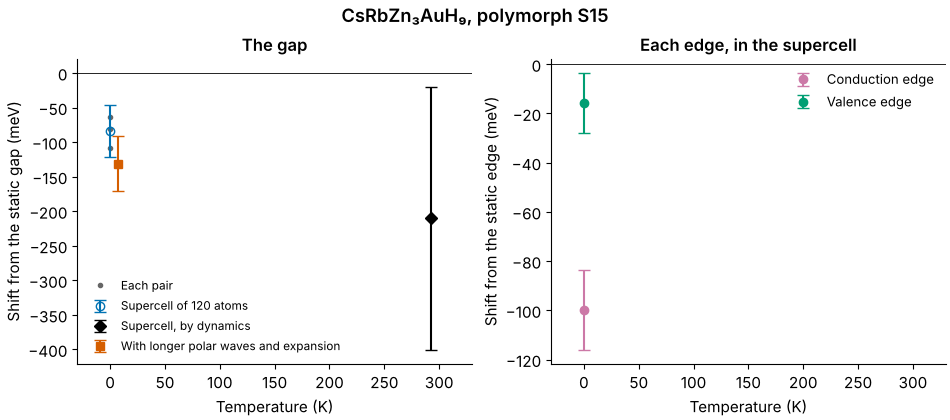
The gap's shift from its value with the atoms at rest, with its error bars (left), and each edge's shift in the main supercell, with its standard error (right). Points of one temperature are set a little apart. The diamond is measured from the potential's own structure at rest.

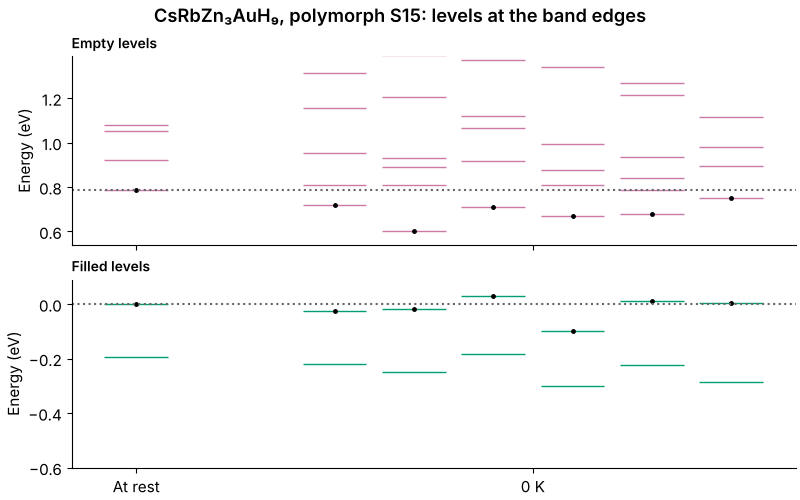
The levels at each band edge's wave vector in the main supercell, at rest and in each displaced arrangement that is used, measured from the highest filled level at rest. Black dots are the means that stand for the edges, and the dotted lines are those at rest.

### Limits

No bar covers the functional's error in the coupling, or the error of the expansion's part. Self-trapping and spin–orbit coupling are left out. Each edge is followed at one wave vector, and another may pass it.

3 of the supercell's 357 modes are imaginary or under 0.25 THz in the potential. They are given no amplitude, so their part of the harmonic shift is missing and no bar covers it.

The phonons are those of the potential's own structure, whose atoms lie up to 0.15 Å from DFT's.

At 0 K DFT's restoring work is over 1.25 times the harmonic one. The amplitudes' error is then one-sided, towards a smaller shift.

The row by dynamics has 8 snapshots of the potential's anharmonic motion, in which DFT's energy above rest is 1.06 times the potential's and atoms lie up to 2.72 Å from their sites. It is measured from the potential's own structure, whose gap is 0.636 eV and on which DFT's root mean square force is 0.12 eV/Å. Its bar covers that gap's difference from DFT's structure's, sampling and the choice of levels. It lacks the supercell's zero-point motion, so it can't be set against the row at 0 K.

The longer polar waves' part is for a free electron and a free hole, and would be smaller for a bound pair. Its bar is from halving and doubling the masses.

The expansion by zero-point motion is left out.

Harmonic motion would pass 25 pm at 75 K, so no harmonic displacements were made above 0 K.

### Wall time and hardware

Phonons by finite displacements in PET-MAD, supercells of 120 and 60 atoms: 76 s of wall time on 16 virtual x86-64 CPUs (AMD EPYC), loading included
VASP, r²SCAN+rVV10, self-consistent supercell of 120 atoms: a median of 44 min of wall time each (15 to 80 over 7 runs, to the nearest minute), on 60 virtual x86-64 CPUs of shared hosts
VASP, r²SCAN+rVV10, self-consistent supercell of 60 atoms: a median of 5 min of wall time each (1 to 9 over 5 runs, to the nearest minute), on 60 virtual x86-64 CPUs of shared hosts
VASP, r²SCAN+rVV10, snapshot of the dynamics in a supercell of 120 atoms: a median of 19 min of wall time each (13 to 89 over 9 runs, to the nearest minute), on 60 virtual x86-64 CPUs of shared hosts
Molecular dynamics in PET-MAD, 120 atoms, 3800 steps: 842 s of wall time on 16 virtual x86-64 CPUs (AMD EPYC), loading included

## NMR shieldings of CsRbZn3AuH9, polymorph S15

A magnetic field drives currents in the electrons, whose own field at a nucleus is −σB. The shielding tensor σ has principal values σ₁₁ ≤ σ₂₂ ≤ σ₃₃. Their mean is the isotropic shielding, which places a line under fast spinning. The span σ₃₃ − σ₁₁ and the skew, 3(mean − σ₂₂)/span, give the shape of a powder's line at rest. A spectrum shows shifts and not shieldings, δ = σ(reference) − σ, so each reference here is calculated too.

VASP finds the currents by linear response with gauge-including projectors (GIPAW), at a cutoff of 600 eV and with scalar relativity. It has that response neither for hybrids nor with the kinetic-energy density, so the functional is r²SCAN-L, the form of r²SCAN that takes the density's Laplacian in its place, on the structures as r²SCAN+rVV10 relaxed them. Its gaps are too narrow, which tends to stretch the differences between sites. The k-meshes are moved off Γ, which makes them converge faster, and each crystal is run on two. Their difference is the error bar, which leaves out the functional's error, vibrations and spin–orbit coupling. That last omission matters at and beside Au.

VASP lists each atom's tensor without and with the field of the sample's own magnetisation. The first is used here, and that field is added for a sphere from the valence electrons' susceptibility, since spherical cores add nothing to another nucleus's isotropic shielding. VASP has two approximations to that susceptibility, and this is the one called vGv, whereas its own second column takes pGv. The tensors are then averaged over the crystal's symmetry, of which VASP may use only a part.

Polymorph S15 has the space group P1 and 60 atoms in its cell. Taken as metals: Zn2Au. Rb has a softer PAW file than is usual for shieldings, and ± leaves out any error from that.

For reference, H2, Cs2ZnH4, Rb2ZnH4 and Zn2Au are relaxed in the same way and put through the same calculation. They made up the lowest mixture of competing phases at 0 K in the learned potential of the structure search. DFT may favour another mixture, so a sample that split could hold other phases, with other spectra.

### CsRbZn3AuH9, polymorph S15

Within 0.02 Å its space group is P1, and its cell of 60 atoms has these vectors in Å, which fix x, y and z: a₁ = (7.0762, 0.0000, 0.0000); a₂ = (-0.4222, 7.7913, 0.0000); a₃ = (-2.3754, -0.6388, 17.6953). Each atom's number in VASP's tables for this cell (a supercell has its own), its site and its fractional coordinates are:

```
  1 H1    0.76169 0.40511 0.66781
  2 H2    0.94885 0.65790 0.77285
  3 H3    0.77831 0.02198 0.71765
  4 H4    0.89857 0.58832 0.79210
  5 H5    0.71823 0.34334 0.69314
  6 H6    0.83210 0.97186 0.69173
  7 H7    0.12727 0.85526 0.66134
  8 H8    0.10834 0.51585 0.62868
  9 H9    0.45085 0.95192 0.60035
 10 H10   0.49684 0.07993 0.78323
 11 H11   0.52059 0.41935 0.81517
 12 H12   0.18157 0.98795 0.85230
 13 H13   0.13373 0.15952 0.58644
 14 H14   0.77429 0.68621 0.60317
 15 H15   0.42537 0.49774 0.56542
 16 H16   0.49313 0.77654 0.85720
 17 H17   0.85660 0.24649 0.83581
 18 H18   0.22064 0.44904 0.88835
 19 H19   0.25780 0.35185 0.14780
 20 H20   0.45473 0.59846 0.25487
 21 H21   0.35172 0.95106 0.26406
 22 H22   0.40946 0.53735 0.27994
 23 H23   0.20744 0.28193 0.16695
 24 H24   0.40475 0.90412 0.23685
 25 H25   0.63127 0.86207 0.14990
 26 H26   0.60597 0.52234 0.11764
 27 H27   0.94635 0.96562 0.08540
 28 H28   0.07149 0.07889 0.29273
 29 H29   0.08773 0.41844 0.32597
 30 H30   0.74784 0.96433 0.34601
 31 H31   0.62350 0.16344 0.07578
 32 H32   0.27256 0.69941 0.09620
 33 H33   0.90816 0.49113 0.04623
 34 H34   0.07576 0.77573 0.36855
 35 H35   0.42111 0.24617 0.35387
 36 H36   0.76974 0.43960 0.38818
 37 Zn1   0.22368 0.94550 0.58679
 38 Zn2   0.99593 0.69599 0.60003
 39 Zn3   0.19864 0.48546 0.54050
 40 Zn4   0.41010 0.99260 0.86095
 41 Zn5   0.44985 0.45295 0.90715
 42 Zn6   0.63611 0.23942 0.84127
 43 Zn7   0.71766 0.95011 0.07198
 44 Zn8   0.49322 0.70247 0.09210
 45 Zn9   0.67934 0.48963 0.02596
 46 Zn10  0.97369 0.98688 0.36721
 47 Zn11  0.99603 0.44793 0.41420
 48 Zn12  0.19848 0.23885 0.35413
 49 Rb1   0.05049 0.73015 0.94896
 50 Rb2   0.51289 0.69454 0.70477
 51 Rb3   0.08220 0.21413 0.98657
 52 Rb4   0.13558 0.25545 0.74232
 53 Cs1   0.55345 0.72009 0.44123
 54 Cs2   0.00457 0.68583 0.20354
 55 Cs3   0.63969 0.21482 0.51267
 56 Cs4   0.67374 0.24194 0.23863
 57 Au1   0.57326 0.16994 0.97821
 58 Au2   0.55643 0.77282 0.95474
 59 Au3   0.10925 0.16602 0.48781
 60 Au4   0.08405 0.76679 0.46643
```

| Site | Atoms in the cell | Neighbours (within 1.2 times either atom's nearest, as they are or scaled by covalent radii, with no atom but hydrogen between; a cation among anions lists only those) |
| --- | --- | --- |
| H1 | 1 | 1 H at 0.75 Å; 2 Rb at 3.05–3.10 Å; 1 Cs at 3.10 Å |
| H2 | 1 | 1 H at 0.75 Å; 3 Rb at 3.16–3.53 Å |
| H3 | 1 | 1 H at 0.75 Å; 2 Rb at 3.01–3.07 Å |
| H4 | 1 | 1 H at 0.75 Å; 3 Rb at 3.02–3.33 Å |
| H5 | 1 | 1 H at 0.75 Å; 2 Rb at 3.09–3.18 Å; 1 Cs at 3.31 Å |
| H6 | 1 | 1 H at 0.75 Å; 2 Rb at 3.03–3.08 Å; 1 Cs at 3.89 Å |
| H7 | 1 | 2 Zn at 1.73–1.77 Å; 1 Rb at 3.08 Å |
| H8 | 1 | 2 Zn at 1.71–1.79 Å; 2 Rb at 2.91–3.23 Å |
| H9 | 1 | 1 Zn at 1.59 Å; 1 Rb at 2.79 Å; 1 Cs at 2.98 Å; 1 Cs at 3.50 Å |
| H10 | 1 | 2 Zn at 1.73–1.77 Å; 2 Rb at 2.98–3.30 Å |
| H11 | 1 | 2 Zn at 1.71–1.80 Å; 2 Rb at 2.95–3.06 Å |
| H12 | 1 | 1 Zn at 1.60 Å; 3 Rb at 2.88–3.12 Å |
| H13 | 1 | 1 Au at 1.75 Å; 1 Zn at 1.82 Å; 1 Rb at 2.86 Å |
| H14 | 1 | 1 Zn at 1.57 Å; 1 Rb at 2.76 Å; 1 Cs at 3.13 Å |
| H15 | 1 | 1 Zn at 1.60 Å; 1 Rb at 2.87 Å; 2 Cs at 2.95–3.06 Å |
| H16 | 1 | 1 Au at 1.74 Å; 1 Zn at 1.82 Å; 1 Rb at 2.80 Å |
| H17 | 1 | 1 Zn at 1.57 Å; 2 Rb at 2.75–2.97 Å |
| H18 | 1 | 1 Zn at 1.61 Å; 3 Rb at 2.80–2.95 Å |
| H19 | 1 | 1 H at 0.75 Å; 1 Rb at 3.12 Å; 2 Cs at 3.33–3.44 Å |
| H20 | 1 | 1 H at 0.75 Å; 3 Cs at 3.28–3.41 Å |
| H21 | 1 | 1 H at 0.75 Å; 2 Cs at 3.18–3.21 Å |
| H22 | 1 | 1 H at 0.75 Å; 3 Cs at 3.18–3.29 Å |
| H23 | 1 | 1 H at 0.75 Å; 1 Rb at 3.25 Å; 2 Cs at 3.41–3.61 Å |
| H24 | 1 | 1 H at 0.75 Å; 2 Cs at 3.16–3.20 Å |
| H25 | 1 | 2 Zn at 1.74–1.76 Å; 2 Cs at 3.10–3.30 Å |
| H26 | 1 | 2 Zn at 1.70–1.80 Å; 2 Cs at 3.13–3.21 Å |
| H27 | 1 | 1 Zn at 1.60 Å; 2 Rb at 2.87–3.20 Å; 1 Cs at 3.09 Å |
| H28 | 1 | 2 Zn at 1.73–1.76 Å; 2 Cs at 3.20–3.40 Å |
| H29 | 1 | 2 Zn at 1.70–1.80 Å; 2 Cs at 3.09–3.34 Å |
| H30 | 1 | 1 Zn at 1.59 Å; 2 Cs at 2.96–2.99 Å |
| H31 | 1 | 1 Au at 1.73 Å; 1 Zn at 1.83 Å; 1 Cs at 2.93 Å |
| H32 | 1 | 1 Zn at 1.57 Å; 1 Cs at 2.87 Å; 1 Rb at 2.90 Å |
| H33 | 1 | 1 Zn at 1.61 Å; 2 Rb at 2.80–2.82 Å; 1 Cs at 3.13 Å |
| H34 | 1 | 1 Au at 1.75 Å; 1 Zn at 1.83 Å; 1 Cs at 2.98 Å; 1 Cs at 3.51 Å |
| H35 | 1 | 1 Zn at 1.57 Å; 2 Cs at 2.90–3.07 Å |
| H36 | 1 | 1 Zn at 1.60 Å; 3 Cs at 2.94–3.08 Å |
| Zn1 | 1 | 3 H at 1.59–1.82 Å |
| Zn2 | 1 | 3 H at 1.57–1.77 Å |
| Zn3 | 1 | 2 H at 1.60–1.79 Å |
| Zn4 | 1 | 3 H at 1.60–1.82 Å |
| Zn5 | 1 | 2 H at 1.61–1.80 Å |
| Zn6 | 1 | 3 H at 1.57–1.77 Å |
| Zn7 | 1 | 3 H at 1.60–1.83 Å |
| Zn8 | 1 | 3 H at 1.57–1.76 Å |
| Zn9 | 1 | 2 H at 1.61–1.80 Å |
| Zn10 | 1 | 3 H at 1.59–1.83 Å |
| Zn11 | 1 | 2 H at 1.60–1.80 Å |
| Zn12 | 1 | 3 H at 1.57–1.76 Å |
| Rb1 | 1 | 7 H at 2.82–3.20 Å |
| Rb2 | 1 | 14 H at 2.76–3.30 Å |
| Rb3 | 1 | 7 H at 2.80–3.25 Å |
| Rb4 | 1 | 13 H at 2.75–3.53 Å |
| Cs1 | 1 | 8 H at 2.94–3.51 Å |
| Cs2 | 1 | 14 H at 2.87–3.61 Å |
| Cs3 | 1 | 6 H at 2.95–3.31 Å; 1 H at 3.89 Å |
| Cs4 | 1 | 14 H at 2.90–3.41 Å |
| Au1 | 1 | 1 H at 1.73 Å |
| Au2 | 1 | 1 H at 1.74 Å |
| Au3 | 1 | 1 H at 1.75 Å |
| Au4 | 1 | 1 H at 1.75 Å |

The main mesh makes the crystal repeat after at least 14.2 Å, with 4 k-points. On it r²SCAN-L's least direct gap is 1.90 eV. VASP's susceptibility, in 10⁻⁶ cm³ per mole of cells, and its tensors, in ppm, are:

```
Approximate magnetic susceptibility, vGv (10^-6 cm^3/mole)
     1       -351.825548         -9.699947          8.985827
     2        -10.165624       -461.970447          3.689364
     3          9.689471          3.678022       -501.341195

CSA tensor (J. Mason, Solid State Nucl. Magn. Reson. 2, 285 (1993))
  for chemical shielding  (including the isotropic core contribution)
  BDIR labels direction of applied magnetic field (i.e. B0)
  For BDIR==1, B0 along x-axis, etc.
  Induced field listed along cartesian directions for each BDIR
 ------------------------------------------------------------------------------------------
                 EXCLUDING G=0 CONTRIBUTION              INCLUDING G=0 CONTRIBUTION
 ------------------------------------------------------------------------------------------
  ion  BDIR            X           Y           Z                X           Y           Z
          (   iso_shield        span        skew ) (   iso_shield        span        skew )
 ------------------------------------------------------------------------------------------
    1     1      15.5855      0.3202     -1.7345          23.0083      0.4254     -1.8077
          2       0.5715     15.6580     -1.5405           0.6877     24.5961     -1.5868
          3      -0.8981     -1.4961     18.2535          -0.9231     -1.5117     27.5892
          (      16.4990      4.5765      0.8666 ) (      25.0645      6.0116      0.5617 )
    2     1      15.9159      0.5625     -1.1389          23.3388      0.6678     -1.2121
          2       0.9935     14.8710     -0.9898           1.1097     23.8092     -1.0361
          3      -0.2843     -1.0437     19.6132          -0.3093     -1.0593     28.9489
          (      16.8001      5.6160      0.4224 ) (      25.3656      6.6433      0.5513 )
    3     1      16.9354     -0.2792     -3.3746          24.3582     -0.1739     -3.4477
          2      -0.0335     14.8870      2.7650           0.0827     23.8252      2.7187
          3      -2.3302      2.4504     17.8609          -2.3552      2.4348     27.1966
          (      16.5611      8.2106      0.2745 ) (      25.1267      8.3527      0.3941 )
    4     1      17.0172      0.2815     -0.7775          24.4400      0.3867     -0.8507
          2       0.6402     16.0228     -0.8508           0.7564     24.9610     -0.8971
          3      -0.0760     -0.7557     18.8124          -0.1010     -0.7712     28.1481
          (      17.2841      3.4451      0.2686 ) (      25.8497      4.3723      0.5600 )
    5     1      14.9052      0.0384     -2.2070          22.3280      0.1437     -2.2801
          2       0.2752     14.5071     -1.9723           0.3914     23.4453     -2.0186
          3      -1.2196     -1.9317     20.0690          -1.2446     -1.9472     29.4047
          (      16.4938      7.4218      0.7563 ) (      25.0593      8.5125      0.7578 )
    6     1      17.1485     -0.8043     -3.2323          24.5713     -0.6991     -3.3055
          2      -0.5477     15.2271      2.7572          -0.4316     24.1653      2.7109
          3      -2.2992      2.3296     17.0038          -2.3241      2.3140     26.3395
          (      16.4598      7.7655      0.3581 ) (      25.0254      7.6794      0.4834 )
    7     1      14.1274      2.7909     -0.9519          21.5503      2.8961     -1.0251
          2       1.0159     17.5324      1.2347           1.1321     26.4706      1.1884
          3       0.7853      1.1211     25.0950           0.7603      1.1055     34.4307
          (      18.9183     12.0285      0.1724 ) (      27.4838     13.7829      0.0954 )
    8     1      12.5410     -2.3155     -2.8498          19.9638     -2.2103     -2.9229
          2      -1.7111     20.9433     -2.7398          -1.5949     29.8815     -2.7861
          3      -0.4102     -2.0966     21.7961          -0.4352     -2.1122     31.1318
          (      18.4268     12.2044     -0.3459 ) (      26.9924     13.8075     -0.3736 )
    9     1      22.5633      0.6012      3.5362          29.9861      0.7064      3.4630
          2       0.8403     16.9720     -1.9659           0.9565     25.9102     -2.0122
          3       0.3809     -2.5757     17.9267           0.3559     -2.5913     27.2624
          (      19.1540      8.5746     -0.1116 ) (      27.7196      7.3422     -0.3230 )
   10     1      13.6327      2.4269     -0.6429          21.0555      2.5321     -0.7160
          2       1.0176     17.4118      1.0848           1.1338     26.3500      1.0385
          3       1.0751      1.1112     25.6306           1.0501      1.0956     34.9663
          (      18.8917     12.8284      0.2269 ) (      27.4573     14.6263      0.1383 )
   11     1      11.8428     -2.2661     -2.1280          19.2656     -2.1609     -2.2011
          2      -1.8388     20.9885     -2.3660          -1.7226     29.9267     -2.4123
          3       0.1316     -1.8497     22.5302           0.1066     -1.8653     31.8659
          (      18.4538     12.7951     -0.3920 ) (      27.0194     14.4780     -0.4192 )
   12     1      22.8813     -0.0435      3.2116          30.3041      0.0617      3.1384
          2       0.3281     16.9035     -1.3029           0.4443     25.8417     -1.3492
          3      -0.3750     -2.1606     18.1416          -0.4000     -2.1761     27.4773
          (      19.3088      7.7318      0.0904 ) (      27.8744      6.3488     -0.1397 )
   13     1       4.7515     -2.7531     -2.7241          12.1743     -2.6479     -2.7972
          2      -2.5646     14.1111     -1.2667          -2.4484     23.0493     -1.3130
          3      -0.5589     -0.6900     30.0778          -0.5839     -0.7056     39.4135
          (      16.3135     26.3049      0.1731 ) (      24.8790     28.0808      0.1374 )
   14     1      25.8449      0.9887     -3.0506          33.2677      1.0939     -3.1238
          2       0.7054     14.1158     -0.2598           0.8216     23.0540     -0.3061
          3      -1.6220     -0.2222     17.2972          -1.6470     -0.2377     26.6329
          (      19.0860     12.4513      0.5747 ) (      27.6515     11.1616      0.4803 )
   15     1      21.8625     -0.0370      3.6649          29.2853      0.0682      3.5917
          2       0.3214     18.1002      1.0385           0.4376     27.0384      0.9923
          3      -0.5489      1.4821     15.8722          -0.5739      1.4665     25.2079
          (      18.6116      7.2654      0.0390 ) (      27.1772      5.6587     -0.0815 )
   16     1       2.7371     -2.8646      0.4207          10.1599     -2.7593      0.3476
          2      -2.5667     14.0561     -0.7498          -2.4505     22.9943     -0.7961
          3       2.9680     -0.1545     30.1850           2.9430     -0.1701     39.5207
          (      15.6594     28.2795      0.1090 ) (      24.2250     30.0627      0.0759 )
   17     1      25.9468      0.9468     -3.5602          33.3696      1.0520     -3.6333
          2       0.7426     13.4270     -0.5298           0.8588     22.3652     -0.5761
          3      -2.5178     -0.3228     18.0989          -2.5428     -0.3384     27.4346
          (      19.1576     13.6925      0.4586 ) (      27.7231     12.5007      0.3848 )
   18     1      21.7403      0.6349      3.7944          29.1632      0.7402      3.7212
          2       0.9055     18.0996      0.7324           1.0217     27.0378      0.6861
          3      -1.3655      1.4999     15.9696          -1.3905      1.4843     25.3053
          (      18.6032      6.8442      0.1745 ) (      27.1688      5.2855      0.1622 )
   19     1      17.0620     -0.0001     -1.1524          24.4848      0.1051     -1.2255
          2       0.5196     16.0521     -0.8405           0.6358     24.9903     -0.8868
          3      -0.1192     -0.7463     18.2410          -0.1442     -0.7619     27.5767
          (      17.1184      2.9802      0.3305 ) (      25.6839      3.7170      0.7113 )
   20     1      15.4086     -0.4298     -1.9621          22.8314     -0.3246     -2.0352
          2      -0.1730     15.4399     -1.4756          -0.0568     24.3781     -1.5219
          3      -0.8704     -1.5107     19.2670          -0.8954     -1.5263     28.6027
          (      16.7052      5.8406      0.5035 ) (      25.2707      7.0569      0.4862 )
   21     1      16.9315     -0.4398     -3.5317          24.3543     -0.3345     -3.6049
          2      -0.3071     15.0885      2.4765          -0.1909     24.0267      2.4303
          3      -2.4256      2.1285     16.5904          -2.4506      2.1129     25.9261
          (      16.2035      7.7132      0.2846 ) (      24.7690      7.7078      0.3408 )
   22     1      15.9254     -0.2040     -1.9213          23.3482     -0.0988     -1.9944
          2       0.2268     15.7317     -1.3816           0.3430     24.6699     -1.4279
          3      -0.8562     -1.4057     17.7588          -0.8812     -1.4213     27.0945
          (      16.4720      4.3844      0.4446 ) (      25.0375      5.3603      0.4743 )
   23     1      16.3398      0.3021     -1.1691          23.7627      0.4073     -1.2423
          2       0.7309     15.5144     -0.8107           0.8471     24.4526     -0.8570
          3      -0.0899     -0.8835     19.0481          -0.1149     -0.8991     28.3839
          (      16.9675      4.2235      0.4771 ) (      25.5331      5.3129      0.5767 )
   24     1      16.4947      0.2201     -3.5875          23.9175      0.3253     -3.6607
          2       0.4396     14.8350      2.3555           0.5558     23.7732      2.3092
          3      -2.2835      2.0875     17.8190          -2.3085      2.0719     27.1548
          (      16.3829      7.9236      0.1957 ) (      24.9485      8.2926      0.2522 )
   25     1      13.2501      2.2726     -0.8219          20.6729      2.3778     -0.8950
          2       0.7485     17.7790      1.0386           0.8647     26.7172      0.9923
          3       1.0302      1.1044     24.7611           1.0052      1.0888     34.0968
          (      18.5967     12.1425      0.1301 ) (      27.1623     13.9839      0.0396 )
   26     1      11.5096     -2.4206     -1.6163          18.9325     -2.3153     -1.6894
          2      -1.9292     20.7539     -2.6260          -1.8130     29.6921     -2.6723
          3       0.6892     -2.2706     22.2877           0.6643     -2.2862     31.6235
          (      18.1838     13.2231     -0.2897 ) (      26.7493     14.8807     -0.3351 )
   27     1      21.9419     -0.0886      3.4862          29.3648      0.0167      3.4130
          2       0.5390     17.0081     -1.5827           0.6552     25.9463     -1.6290
          3      -0.1283     -2.5816     18.0123          -0.1533     -2.5971     27.3480
          (      18.9874      7.4747     -0.0878 ) (      27.5530      6.3098     -0.2655 )
   28     1      13.8307      2.5845     -1.2808          21.2535      2.6897     -1.3540
          2       0.7267     17.9597      1.2395           0.8429     26.8979      1.1932
          3       0.6491      1.1778     24.0540           0.6241      1.1622     33.3897
          (      18.6148     11.0819      0.0699 ) (      27.1804     12.8871     -0.0125 )
   29     1      11.9924     -2.4643     -2.3292          19.4153     -2.3591     -2.4023
          2      -1.8136     20.8007     -2.9986          -1.6974     29.7389     -3.0449
          3       0.1617     -2.5724     21.4855           0.1367     -2.5880     30.8212
          (      18.0929     12.7743     -0.2335 ) (      26.6584     14.3647     -0.2837 )
   30     1      21.2663      0.4920      4.0900          28.6891      0.5972      4.0168
          2       0.9977     17.0746     -2.2998           1.1139     26.0128     -2.3460
          3       0.8023     -3.0913     17.9764           0.7773     -3.1069     27.3121
          (      18.7724      8.5379     -0.2716 ) (      27.3380      7.7667     -0.3518 )
   31     1       2.6297     -2.9026     -0.3230          10.0525     -2.7973     -0.3962
          2      -2.5349     13.3268     -0.7465          -2.4187     22.2650     -0.7928
          3       2.2562     -0.3338     31.2461           2.2312     -0.3494     40.5818
          (      15.7342     29.3455      0.1828 ) (      24.2998     31.1335      0.1476 )
   32     1      25.7114      0.8500     -4.1029          33.1342      0.9553     -4.1761
          2       0.7359     12.7611     -0.6296           0.8521     21.6993     -0.6759
          3      -2.8160     -0.5363     18.1167          -2.8410     -0.5519     27.4525
          (      18.8631     14.4317      0.4303 ) (      27.4286     13.2917      0.3709 )
   33     1      20.8394      0.7665      4.0143          28.2622      0.8717      3.9411
          2       0.8654     17.9736      0.9516           0.9816     26.9118      0.9053
          3      -1.2442      1.7322     16.0814          -1.2692      1.7166     25.4172
          (      18.2982      6.3502      0.1118 ) (      26.8637      5.0276      0.1802 )
   34     1       5.1961     -2.7776     -3.6645          12.6189     -2.6723     -3.7377
          2      -2.4277     13.3309     -1.2954          -2.3115     22.2691     -1.3417
          3      -1.5344     -0.9361     30.4926          -1.5594     -0.9517     39.8284
          (      16.3399     26.6634      0.2536 ) (      24.9055     28.4047      0.2159 )
   35     1      25.4760      0.8609     -3.3898          32.8988      0.9661     -3.4630
          2       0.7031     13.6172     -0.2603           0.8193     22.5554     -0.3065
          3      -1.6357     -0.3684     17.4248          -1.6607     -0.3839     26.7605
          (      18.8393     12.6923      0.5039 ) (      27.4049     11.4335      0.4127 )
   36     1      20.6906      0.0293      4.0233          28.1134      0.1345      3.9502
          2       0.3241     17.8573      1.2695           0.4403     26.7955      1.2232
          3      -0.4588      1.7825     16.0513          -0.4838      1.7669     25.3870
          (      18.1997      6.6283     -0.0764 ) (      26.7653      5.3460     -0.1225 )
   37     1    1425.0276     28.8990      4.0169        1432.4504     29.0042      3.9438
          2      64.7156   1303.4086    -18.8199          64.8318   1312.3468    -18.8661
          3    -147.2291    -81.6371   1413.4320        -147.2541    -81.6527   1422.7678
          (    1380.6228    232.6833      0.4240 ) (    1389.1883    232.3048      0.4276 )
   38     1    1637.4747    -10.2336     10.7405        1644.8975    -10.1283     10.6674
          2      22.2899   1280.1567      4.0019          22.4060   1289.0949      3.9557
          3      20.4195     24.4292   1320.7711          20.3945     24.4137   1330.1068
          (    1412.8008    362.6932      0.7315 ) (    1421.3664    361.1302      0.7287 )
   39     1    1598.7284    -29.3998    -30.4420        1606.1512    -29.2946    -30.5151
          2      -6.9214   1333.7934     -1.2987          -6.8052   1342.7316     -1.3450
          3    -172.3852     36.4146   1528.6994        -172.4101     36.3990   1538.0351
          (    1487.0737    341.0024      0.2686 ) (    1495.6393    340.1598      0.2687 )
   40     1    1423.2436     42.7814     12.2999        1430.6664     42.8866     12.2267
          2      51.0510   1309.6984    -22.8035          51.1672   1318.6365    -22.8497
          3    -134.8486    -91.6973   1423.7940        -134.8735    -91.7129   1433.1297
          (    1385.5786    229.4466      0.2983 ) (    1394.1442    229.1641      0.3030 )
   41     1    1568.3559    -36.5347    -27.0297        1575.7787    -36.4295    -27.1028
          2      -8.8520   1335.4520      1.9333          -8.7358   1344.3902      1.8870
          3    -154.9333     57.1125   1550.6056        -154.9583     57.0969   1559.9413
          (    1484.8045    324.1622      0.1520 ) (    1493.3701    323.5367      0.1538 )
   42     1    1653.6507    -17.4034      7.9643        1661.0735    -17.2982      7.8911
          2      18.4608   1277.5739      9.1206          18.5770   1286.5121      9.0744
          3      11.4975     26.4566   1310.5102          11.4725     26.4410   1319.8459
          (    1413.9116    384.1589      0.7487 ) (    1422.4772    382.5545      0.7465 )
   43     1    1417.7185     33.5903     23.7074        1425.1413     33.6955     23.6343
          2      66.6525   1296.4426     -6.7085          66.7687   1305.3808     -6.7547
          3    -125.0718    -88.0346   1416.4430        -125.0968    -88.0502   1425.7787
          (    1376.8680    219.9503      0.1426 ) (    1385.4336    219.6823      0.1456 )
   44     1    1656.4351    -34.9204     29.3044        1663.8580    -34.8152     29.2312
          2      16.6210   1280.9389      7.7873          16.7372   1289.8771      7.7410
          3      24.0516     21.1481   1307.5634          24.0267     21.1325   1316.8991
          (    1414.9791    385.0236      0.7970 ) (    1423.5447    383.4044      0.7951 )
   45     1    1540.6503    -16.1796    -25.0185        1548.0731    -16.0744    -25.0916
          2     -10.9473   1330.2205     -7.1331         -10.8311   1339.1587     -7.1794
          3    -144.3288     55.2766   1542.7762        -144.3538     55.2610   1552.1119
          (    1471.2157    301.3400      0.1372 ) (    1479.7812    300.8261      0.1400 )
   46     1    1415.4679     23.4259     21.8172        1422.8907     23.5311     21.7441
          2      80.2910   1293.6293      2.3743          80.4072   1302.5675      2.3280
          3    -130.2557    -80.3235   1404.0746        -130.2807    -80.3390   1413.4103
          (    1371.0573    214.4499      0.2165 ) (    1379.6228    214.1186      0.2178 )
   47     1    1552.8748    -13.9039    -18.1171        1560.2976    -13.7987    -18.1903
          2      -8.0606   1319.8110     -8.0403          -7.9444   1328.7492     -8.0866
          3    -160.3418     38.7912   1515.7795        -160.3668     38.7756   1525.1152
          (    1462.8217    308.0180      0.1893 ) (    1471.3873    307.3003      0.1902 )
   48     1    1637.0965    -25.3054     35.2725        1644.5194    -25.2001     35.1994
          2      24.3676   1282.8556      5.7620          24.4838   1291.7938      5.7157
          3      42.1808     21.8618   1318.0422          42.1558     21.8462   1327.3779
          (    1412.6648    364.1714      0.7741 ) (    1421.2304    362.5947      0.7719 )
   49     1    3190.8056     -3.3998     23.4476        3198.2284     -3.2945     23.3745
          2      11.3128   3099.1557    -23.6471          11.4290   3108.0939    -23.6933
          3      54.3074    -64.1483   3177.5096          54.2824    -64.1639   3186.8453
          (    3155.8236    153.2875     -0.1288 ) (    3164.3892    152.7369     -0.1264 )
   50     1    3174.0334    -25.6178     53.2934        3181.4562    -25.5126     53.2203
          2       4.1384   3117.6358     -8.3695           4.2546   3126.5740     -8.4158
          3      33.6481      4.1096   3210.8737          33.6231      4.0940   3220.2094
          (    3167.5143    125.0045      0.4865 ) (    3176.0799    124.7968      0.4990 )
   51     1    3190.2852     -9.0432     10.3223        3197.7080     -8.9379     10.2491
          2      11.5720   3101.3035    -20.2874          11.6882   3110.2417    -20.3337
          3      41.0441    -61.3044   3165.6863          41.0191    -61.3200   3175.0220
          (    3152.4250    131.1363     -0.3100 ) (    3160.9906    130.3623     -0.3116 )
   52     1    3178.8812    -13.9745     56.5382        3186.3040    -13.8693     56.4650
          2       2.6503   3123.9548    -26.3351           2.7665   3132.8930    -26.3814
          3      44.8485     -1.0951   3190.2209          44.8235     -1.1107   3199.5566
          (    3164.3523    116.8846      0.7442 ) (    3172.9179    116.4644      0.7519 )
   53     1    5650.5105    -36.0529     52.1358        5657.9333    -35.9477     52.0626
          2      29.4672   5381.3400    -41.5247          29.5834   5390.2782    -41.5709
          3     163.0770   -161.5071   5577.7751         163.0520   -161.5227   5587.1109
          (    5536.5419    406.3655     -0.0063 ) (    5545.1075    405.5755     -0.0066 )
   54     1    5601.0565    -54.2420    103.5592        5608.4794    -54.1368    103.4860
          2       2.9711   5407.8333    -33.4872           3.0873   5416.7714    -33.5334
          3      72.9802     24.4101   5591.0848          72.9552     24.3946   5600.4205
          (    5533.3249    282.0202      0.2522 ) (    5541.8904    281.3431      0.2536 )
   55     1    5640.3478    -25.8437     82.6695        5647.7706    -25.7384     82.5963
          2      26.9044   5402.6707    -52.8548          27.0206   5411.6089    -52.9010
          3     188.8996   -169.1764   5591.5424         188.8746   -169.1920   5600.8781
          (    5544.8536    430.3395      0.1198 ) (    5553.4192    429.7214      0.1204 )
   56     1    5596.1187    -83.8385    107.0821        5603.5415    -83.7333    107.0090
          2       3.6570   5388.8219     11.7074           3.7732   5397.7601     11.6612
          3      65.9021     43.6905   5622.6343          65.8771     43.6749   5631.9700
          (    5535.8583    323.9973     -0.0165 ) (    5544.4239    323.5389     -0.0140 )
   57     1    7724.7412    464.8141   -600.2051        7732.1640    464.9194   -600.2783
          2     -10.3130   5637.4860   -183.7266         -10.1968   5646.4242   -183.7728
          3      -8.9859   -387.6646   6794.5836          -9.0109   -387.6802   6803.9193
          (    6718.9369   2297.0816     -0.0281 ) (    6727.5025   2295.8517     -0.0288 )
   58     1    7545.2129    492.0045   -710.9071        7552.6358    492.1098   -710.9802
          2     -37.3658   5714.5505   -185.9302         -37.2496   5723.4887   -185.9765
          3      18.4717   -392.7224   6677.8896          18.4467   -392.7380   6687.2253
          (    6645.8843   2090.0263      0.0703 ) (    6654.4499   2088.8637      0.0697 )
   59     1    7781.3810    486.9266   -599.3758        7788.8038    487.0318   -599.4489
          2    -100.5173   5871.2593   -239.6688        -100.4011   5880.1975   -239.7151
          3     157.2951   -376.3793   6883.5278         157.2701   -376.3949   6892.8635
          (    6845.3894   2090.6036     -0.0671 ) (    6853.9549   2089.3031     -0.0680 )
   60     1    7914.6347    468.3235   -456.7797        7922.0576    468.4287   -456.8529
          2     -53.5021   5836.6884   -240.8975         -53.3859   5845.6266   -240.9438
          3     115.8512   -367.2329   7023.7484         115.8262   -367.2485   7033.0841
          (    6925.0238   2227.4927     -0.1622 ) (    6933.5894   2226.1529     -0.1631 )
```

The susceptibility's mean is -438.4. For a cell of 975.6 Å³ that is -0.746×10⁻⁶ by volume, so the sample's own field adds −(8π/3) × (-0.746) = 6.25 ppm. Atom 1's tensor without that term has the diagonal 15.59, 15.66, 18.25, whose mean is 16.50. With the term, and averaged over like atoms, H1 has 22.75 ppm. Like atoms differ by at most 0.00 ppm before they are averaged.

| Site | σ₁₁ | σ₂₂ | σ₃₃ | Isotropic |
| --- | --- | --- | --- | --- |
| H1 | 20.2 | 21.6 | 26.5 | 22.8 |
| H2 | 20.2 | 21.8 | 27.1 | 23.1 |
| H3 | 19.1 | 21.7 | 27.6 | 22.8 |
| H4 | 21.7 | 22.7 | 26.3 | 23.5 |
| H5 | 19.5 | 20.5 | 28.2 | 22.7 |
| H6 | 19.4 | 21.4 | 27.3 | 22.7 |
| H7 | 18.4 | 24.7 | 32.4 | 25.2 |
| H8 | 16.8 | 26.4 | 30.8 | 24.7 |
| H9 | 21.4 | 26.3 | 28.6 | 25.4 |
| H10 | 18.1 | 24.5 | 32.9 | 25.1 |
| H11 | 16.4 | 26.7 | 31.0 | 24.7 |
| H12 | 22.2 | 26.0 | 28.5 | 25.6 |
| H13 | 9.1 | 21.2 | 37.4 | 22.6 |
| H14 | 20.6 | 23.6 | 31.8 | 25.3 |
| H15 | 22.1 | 25.0 | 27.5 | 24.9 |
| H16 | 7.2 | 21.1 | 37.4 | 21.9 |
| H17 | 19.9 | 23.8 | 32.5 | 25.4 |
| H18 | 22.5 | 24.5 | 27.5 | 24.9 |
| H19 | 21.8 | 22.5 | 25.8 | 23.4 |
| H20 | 19.9 | 21.8 | 27.2 | 23.0 |
| H21 | 19.0 | 21.5 | 26.8 | 22.5 |
| H22 | 20.4 | 21.8 | 26.0 | 22.7 |
| H23 | 21.0 | 22.2 | 26.5 | 23.2 |
| H24 | 18.8 | 21.9 | 27.2 | 22.6 |
| H25 | 17.8 | 24.7 | 32.0 | 24.8 |
| H26 | 16.1 | 26.1 | 31.1 | 24.4 |
| H27 | 21.8 | 25.9 | 28.0 | 25.2 |
| H28 | 18.3 | 24.9 | 31.4 | 24.9 |
| H29 | 16.4 | 25.7 | 30.9 | 24.3 |
| H30 | 20.7 | 26.0 | 28.4 | 25.0 |
| H31 | 7.1 | 20.4 | 38.4 | 22.0 |
| H32 | 19.2 | 23.5 | 32.6 | 25.1 |
| H33 | 22.3 | 24.2 | 27.1 | 24.5 |
| H34 | 9.3 | 20.5 | 38.0 | 22.6 |
| H35 | 20.1 | 23.6 | 31.6 | 25.1 |
| H36 | 21.8 | 24.6 | 26.9 | 24.5 |
| Zn1 | 1287.2 | 1353.7 | 1519.7 | 1386.9 |
| Zn2 | 1282.3 | 1331.4 | 1643.4 | 1419.1 |
| Zn3 | 1338.4 | 1462.8 | 1678.7 | 1493.3 |
| Zn4 | 1288.8 | 1368.6 | 1518.1 | 1391.8 |
| Zn5 | 1337.6 | 1474.4 | 1661.2 | 1491.1 |
| Zn6 | 1276.5 | 1325.1 | 1658.9 | 1420.2 |
| Zn7 | 1278.6 | 1372.4 | 1498.4 | 1383.1 |
| Zn8 | 1280.4 | 1319.7 | 1663.6 | 1421.2 |
| Zn9 | 1334.0 | 1463.4 | 1635.0 | 1477.5 |
| Zn10 | 1278.0 | 1361.7 | 1492.2 | 1377.3 |
| Zn11 | 1325.1 | 1449.5 | 1632.5 | 1469.1 |
| Zn12 | 1284.3 | 1325.7 | 1646.8 | 1418.9 |
| Rb1 | 3082.5 | 3168.6 | 3235.2 | 3162.1 |
| Rb2 | 3121.7 | 3153.0 | 3246.5 | 3173.8 |
| Rb3 | 3086.7 | 3172.3 | 3217.0 | 3158.7 |
| Rb4 | 3126.9 | 3141.5 | 3243.4 | 3170.6 |
| Cs1 | 5339.5 | 5543.8 | 5745.0 | 5542.8 |
| Cs2 | 5410.8 | 5515.9 | 5692.1 | 5539.6 |
| Cs3 | 5344.9 | 5533.9 | 5774.5 | 5551.1 |
| Cs4 | 5379.6 | 5543.7 | 5703.1 | 5542.1 |
| Au1 | 5566.2 | 6747.3 | 7862.1 | 6725.2 |
| Au2 | 5631.9 | 6603.7 | 7720.8 | 6652.1 |
| Au3 | 5783.3 | 6899.1 | 7872.6 | 6851.6 |
| Au4 | 5757.6 | 7052.4 | 7983.8 | 6931.3 |

The coarser mesh makes the crystal repeat after at least 7.8 Å, with 2 k-points. On it r²SCAN-L's least direct gap is 0.73 eV. VASP's susceptibility, in 10⁻⁶ cm³ per mole of cells, and its tensors, in ppm, are:

```
Approximate magnetic susceptibility, vGv (10^-6 cm^3/mole)
     1      -2833.748504          3.163202        247.817404
     2          4.434091       -451.208015          7.409535
     3        249.307866          7.406848       -317.776568

CSA tensor (J. Mason, Solid State Nucl. Magn. Reson. 2, 285 (1993))
  for chemical shielding  (including the isotropic core contribution)
  BDIR labels direction of applied magnetic field (i.e. B0)
  For BDIR==1, B0 along x-axis, etc.
  Induced field listed along cartesian directions for each BDIR
 ------------------------------------------------------------------------------------------
                 EXCLUDING G=0 CONTRIBUTION              INCLUDING G=0 CONTRIBUTION
 ------------------------------------------------------------------------------------------
  ion  BDIR            X           Y           Z                X           Y           Z
          (   iso_shield        span        skew ) (   iso_shield        span        skew )
 ------------------------------------------------------------------------------------------
    1     1      11.9717     -2.0168     -5.8357          52.3810     -2.2824     -8.8584
          2       0.3155     15.5909     -1.5448           0.2711     24.4019     -1.7137
          3      -2.2349     -1.2784     18.3732          -6.2663     -1.5171     26.7384
          (      15.3119     10.8003     -0.1206 ) (      34.5071     31.7503      0.7697 )
    2     1      13.6004      0.5951     -2.7966          54.0097      0.3295     -5.8194
          2       0.6985     15.1031     -1.0550           0.6541     23.9140     -1.2239
          3      -2.8325     -0.3633     20.8041          -6.8639     -0.6020     29.1693
          (      16.5025      9.3161      0.4685 ) (      35.6977     31.8044      0.7452 )
    3     1      10.8666      6.3406     -6.6571          51.2759      6.0751     -9.6799
          2      -0.3507     15.3427      2.1910          -0.3950     24.1537      2.0221
          3      -2.6741      3.1906     18.3389          -6.7055      2.9519     26.7041
          (      14.8494     14.0275     -0.4225 ) (      34.0446     32.9699      0.6120 )
    4     1      14.9868     -1.0877     -5.0574          55.3961     -1.3533     -8.0802
          2       0.4910     15.8773     -1.1103           0.4467     24.6883     -1.2792
          3      -2.5808     -0.3100     19.3751          -6.6122     -0.5488     27.7403
          (      16.7464      8.9650      0.2640 ) (      35.9416     33.0986      0.8587 )
    5     1      11.1828     -0.5682     -4.0587          51.5921     -0.8338     -7.0815
          2      -0.1558     14.7799     -1.7562          -0.2002     23.5909     -1.9251
          3      -2.6819     -1.3204     20.8579          -6.7133     -1.5591     29.2231
          (      15.6069     12.1837      0.2312 ) (      34.8020     30.7035      0.6633 )
    6     1      10.4854      6.9568     -8.2690          50.8947      6.6912    -11.2918
          2      -0.7816     15.7559      1.9862          -0.8260     24.5669      1.8172
          3      -2.6800      3.4087     16.9723          -6.7114      3.1699     25.3376
          (      14.4046     14.5486     -0.5712 ) (      33.5997     33.8332      0.5984 )
    7     1     -30.2460     -9.2115     11.7397          10.1633     -9.4771      8.7169
          2      -1.7913     17.0304      2.0112          -1.8357     25.8413      1.8422
          3      -2.8568      1.4767     21.3477          -6.8882      1.2379     29.7129
          (       2.7107     53.3707     -0.8215 ) (      21.9058     22.0722     -0.7118 )
    8     1       3.1004     -3.9434     16.8450          43.5097     -4.2090     13.8223
          2      -2.4706     20.7211     -1.8447          -2.5150     29.5321     -2.0137
          3      -3.3383     -4.0586     21.3587          -7.3697     -4.2973     29.7239
          (      15.0601     25.6366     -0.3743 ) (      34.2552     18.7817      0.5126 )
    9     1       2.2879     -9.5927     17.0938          42.6972     -9.8583     14.0710
          2      -0.0125     15.7808     -1.1332          -0.0569     24.5917     -1.3021
          3      10.1899     -0.6374     13.7542           6.1585     -0.8762     22.1194
          (      10.6076     31.5662     -0.4074 ) (      29.8028     30.0585      0.6144 )
   10     1     -31.4827     -6.7005     12.1870           8.9266     -6.9661      9.1642
          2      -2.0309     17.2876      2.0551          -2.0753     26.0986      1.8862
          3       2.4153      2.0652     20.2928          -1.6161      1.8265     28.6581
          (       2.0326     54.7224     -0.8319 ) (      21.2277     22.7184     -0.7504 )
   11     1       5.5308     -3.6710     18.0027          45.9401     -3.9366     14.9799
          2      -2.5884     21.0269     -0.8389          -2.6327     29.8378     -1.0078
          3      -3.7973     -3.6664     19.9823          -7.8287     -3.9051     28.3475
          (      15.5133     23.0315     -0.4178 ) (      34.7085     20.9524      0.6408 )
   12     1       4.7461     -9.7980     18.5951          45.1554    -10.0635     15.5724
          2      -0.3523     15.6493     -0.4302          -0.3967     24.4602     -0.5991
          3       9.1127      1.7819      9.7532           5.0813      1.5432     18.1184
          (      10.0495     30.1690     -0.5185 ) (      29.2447     35.4143      0.4439 )
   13     1      72.1714      0.9352     -8.2669         112.5807      0.6696    -11.2896
          2       1.0203     14.9642     -1.5552           0.9760     23.7751     -1.7242
          3      -3.6173      1.5663     22.9950          -7.6487      1.3275     31.3603
          (      36.7102     57.9495      0.7466 ) (      55.9054     89.9123      0.8553 )
   14     1      14.4053     -0.8500    -10.5990          54.8146     -1.1155    -13.6217
          2       0.4860     13.1298     -0.9674           0.4416     21.9408     -1.1363
          3      -5.0842      0.3422     15.5609          -9.1156      0.1035     23.9261
          (      14.3653     15.7467      0.2318 ) (      33.5605     38.5392      0.8903 )
   15     1       8.6127      2.3728      4.2504          49.0220      2.1072      1.2276
          2      -0.2144     17.4945      2.6636          -0.2587     26.3055      2.4947
          3      21.4868      0.7178     13.0224          17.4554      0.4790     21.3876
          (      13.0432     26.6849     -0.4369 ) (      32.2384     33.5931      0.5209 )
   16     1      71.0816      2.7259    -14.9684         111.4910      2.4603    -17.9912
          2       1.1102     15.3459     -2.0707           1.0658     24.1568     -2.2397
          3     -11.2824      1.2367     25.0063         -15.3138      0.9980     33.3715
          (      37.1446     59.3434      0.7893 ) (      56.3398     90.8225      0.8707 )
   17     1      16.4093     -1.2018    -10.8079          56.8186     -1.4673    -13.8307
          2       0.4698     12.5233     -1.1954           0.4254     21.3342     -1.3643
          3      -5.0908      0.6262     18.3133          -9.1222      0.3875     26.6785
          (      15.7486     16.0786      0.5895 ) (      34.9438     39.5946      0.9021 )
   18     1      12.3829      3.5898      3.8697          52.7922      3.3243      0.8469
          2      -0.3051     17.9637      2.1629          -0.3495     26.7747      1.9940
          3      22.5934     -0.2452     10.7435          18.5620     -0.4839     19.1087
          (      13.6967     26.9925     -0.4231 ) (      32.8919     38.9797      0.4770 )
   19     1      11.8707     -1.4890     -5.3138          52.2800     -1.7546     -8.3365
          2       0.2118     15.8840     -1.1152           0.1674     24.6950     -1.2842
          3      -2.6271     -0.3299     18.0793          -6.6585     -0.5686     26.4446
          (      15.2780     10.2441     -0.2060 ) (      34.4732     30.8597      0.8564 )
   20     1       9.3321     -1.0312     -3.4863          49.7414     -1.2968     -6.5091
          2      -0.7679     15.7745     -1.1666          -0.8122     24.5854     -1.3355
          3      -2.3557     -1.0167     19.3863          -6.3871     -1.2554     27.7515
          (      14.8310     11.9604     -0.2440 ) (      34.0261     27.9113      0.7584 )
   21     1       8.8606      7.2662     -7.1807          49.2699      7.0006    -10.2034
          2      -0.6881     15.7378      1.9192          -0.7325     24.5488      1.7503
          3      -3.0968      3.2888     15.8671          -7.1282      3.0501     24.2323
          (      13.4885     14.2929     -0.7271 ) (      32.6837     32.7379      0.5707 )
   22     1       9.7660     -2.4095     -5.4178          50.1753     -2.6751     -8.4406
          2      -0.2876     15.6549     -1.3666          -0.3320     24.4658     -1.5355
          3      -2.3705     -1.1695     17.3427          -6.4019     -1.4083     25.7079
          (      14.2545     11.3780     -0.4358 ) (      33.4497     30.1246      0.7525 )
   23     1      11.3763      0.1426     -3.0135          51.7857     -0.1230     -6.0363
          2       0.3046     15.7640     -0.8589           0.2602     24.5749     -1.0278
          3      -2.5672     -0.3592     19.4600          -6.5986     -0.5980     27.8253
          (      15.5335      9.9133     -0.0425 ) (      34.7286     29.0792      0.8426 )
   24     1       9.1920      6.5876     -4.9409          49.6013      6.3221     -7.9637
          2      -0.0358     15.4484      2.0522          -0.0802     24.2593      1.8833
          3      -3.0159      2.6905     17.6679          -7.0473      2.4518     26.0331
          (      14.1028     13.6097     -0.5801 ) (      33.2979     30.9932      0.6199 )
   25     1     -32.8067     -8.8388     10.9161           7.6026     -9.1044      7.8933
          2      -2.4142     17.6432      1.8472          -2.4585     26.4541      1.6782
          3       1.9670      3.1507     19.7833          -2.0644      2.9120     28.1485
          (       1.5399     55.8074     -0.8481 ) (      20.7351     24.3570     -0.7650 )
   26     1       4.1157     -3.2045     16.8348          44.5250     -3.4700     13.8120
          2      -2.5875     20.7953     -1.1678          -2.6319     29.6063     -1.3367
          3      -3.7252     -4.4467     20.2719          -7.7566     -4.6854     28.6372
          (      15.0610     23.8543     -0.3813 ) (      34.2561     19.8061      0.5186 )
   27     1       2.4435    -10.2155     18.6221          42.8528    -10.4811     15.5994
          2      -0.0561     15.5131     -0.6936          -0.1005     24.3241     -0.8626
          3       8.5509      1.0578     10.4055           4.5195      0.8191     18.7707
          (       9.4540     30.5192     -0.5267 ) (      28.6492     32.8141      0.4603 )
   28     1     -30.2319    -11.6394      9.1807          10.1774    -11.9050      6.1579
          2      -2.4058     17.3285      1.7382          -2.4502     26.1395      1.5693
          3      -3.3566      2.1838     20.8856          -7.3880      1.9451     29.2509
          (       2.6607     53.1939     -0.8462 ) (      21.8559     23.5167     -0.6820 )
   29     1       2.9250     -3.2392     15.6126          43.3343     -3.5048     12.5898
          2      -2.7541     20.6129     -2.1091          -2.7985     29.4238     -2.2781
          3      -3.4606     -5.0424     21.4203          -7.4920     -5.2811     29.7855
          (      14.9860     25.5276     -0.3045 ) (      34.1812     18.9654      0.3494 )
   30     1       0.3145    -10.2483     16.5862          40.7238    -10.5139     13.5635
          2       0.1339     15.7479     -1.3931           0.0896     24.5588     -1.5620
          3       9.2637     -1.4075     14.5769           5.2323     -1.6462     22.9422
          (      10.2131     31.9130     -0.4034 ) (      29.4083     27.3124      0.6742 )
   31     1      63.0898      1.5948    -10.9897         103.4991      1.3292    -14.0124
          2       0.9528     14.4733     -1.7186           0.9084     23.2843     -1.8876
          3      -9.3477      1.3835     26.4560         -13.3791      1.1448     34.8212
          (      34.6730     51.3159      0.6342 ) (      53.8682     82.8810      0.7846 )
   32     1      15.6897     -1.0234    -10.7444          56.0990     -1.2890    -13.7672
          2       0.4563     11.8930     -1.2409           0.4119     20.7040     -1.4098
          3      -6.0551      0.6211     18.0298         -10.0865      0.3824     26.3950
          (      15.2042     17.0108      0.5754 ) (      34.3993     39.8242      0.9018 )
   33     1      10.7947      3.5067      3.9018          51.2040      3.2411      0.8790
          2      -0.3033     17.8931      2.2185          -0.3477     26.7040      2.0495
          3      22.5264     -0.1374     11.6760          18.4950     -0.3761     20.0413
          (      13.4546     26.9438     -0.4405 ) (      32.6498     36.8080      0.4910 )
   34     1      63.9499     -0.4063     -3.8087         104.3592     -0.6719     -6.8315
          2       0.7359     14.0997     -1.2926           0.6915     22.9107     -1.4616
          3      -2.3359      1.8065     24.3229          -6.3673      1.5678     32.6881
          (      34.1242     50.0950      0.6007 ) (      53.3193     82.0514      0.7763 )
   35     1      14.7095     -0.8514     -9.7926          55.1188     -1.1170    -12.8154
          2       0.4469     12.6791     -0.9758           0.4025     21.4901     -1.1448
          3      -5.9237      0.4598     15.2416          -9.9551      0.2211     23.6068
          (      14.2101     15.7444      0.2882 ) (      33.4052     39.0527      0.9021 )
   36     1       7.8701      2.1980      3.6049          48.2795      1.9324      0.5821
          2      -0.3968     17.4205      2.9353          -0.4412     26.2314      2.7664
          3      20.7239      0.6467     14.0325          16.6925      0.4080     22.3977
          (      13.1077     25.6863     -0.4368 ) (      32.3029     31.4278      0.5606 )
   37     1   -2490.8482   -991.3100   1830.5965       -2450.4389   -991.5756   1827.5737
          2    -115.4897   1177.3742     96.9206        -115.5341   1186.1851     96.7516
          3     653.0198     84.9089    579.7482         648.9884     84.6702    588.1134
          (    -244.5753   4289.3756     -0.8587 ) (    -225.3801   4260.9919     -0.8571 )
   38     1    -459.3311   -374.0266  -1046.1582        -418.9218   -374.2922  -1049.1810
          2     -62.2259   1214.8160    -62.4641         -62.2703   1223.6270    -62.6331
          3    -557.4921     67.2060    665.8287        -561.5235     66.9672    674.1939
          (     473.7712   2178.1709     -0.7673 ) (     492.9664   2159.6529     -0.7682 )
   39     1   -1927.0238     40.9999    925.7169       -1886.6145     40.7343    922.6941
          2    -192.1088   1371.4973     76.0444        -192.1532   1380.3082     75.8754
          3    1577.6123   -113.3181    429.9698        1573.5809   -113.5569    438.3350
          (     -41.8522   3846.6249     -0.7854 ) (     -22.6571   3817.6563     -0.7847 )
   40     1   -2300.9823   -981.1396   2023.4882       -2260.5730   -981.4052   2020.4654
          2    -114.5062   1182.2214    103.9093        -114.5506   1191.0324    103.7404
          3     994.3568    233.4556    287.9039         990.3254    233.2169    296.2691
          (    -276.9523   4347.6622     -0.8553 ) (    -257.7572   4320.8608     -0.8545 )
   41     1   -1635.4036    140.7818   1116.2408       -1594.9943    140.5162   1113.2181
          2    -210.6050   1402.8141    119.6977        -210.6494   1411.6251    119.5288
          3    1825.2845   -177.1814    231.9893        1821.2531   -177.4201    240.3545
          (      -0.2001   3851.5763     -0.8068 ) (      18.9951   3824.5972     -0.8074 )
   42     1    -454.0041   -352.4112   -998.1638        -413.5948   -352.6768  -1001.1866
          2     -78.3468   1221.1151    -46.6756         -78.3912   1229.9261    -46.8445
          3    -383.9620    117.2375    814.3224        -387.9934    116.9988    822.6876
          (     527.1445   2085.3826     -0.7454 ) (     546.3396   2065.0340     -0.7438 )
   43     1   -2389.0451  -1073.3280   1965.8747       -2348.6358  -1073.5936   1962.8519
          2     -89.4100   1145.1939    114.0618         -89.4544   1154.0049    113.8929
          3     996.0989    205.2965    315.5453         992.0675    205.0578    323.9105
          (    -309.4353   4380.8544     -0.8570 ) (    -290.2401   4353.9955     -0.8559 )
   44     1    -452.7636   -342.6852   -996.6600        -412.3543   -342.9508   -999.6827
          2     -86.9870   1221.8364    -41.3367         -87.0313   1230.6473    -41.5057
          3    -368.6008    126.1074    838.8937        -372.6322    125.8687    847.2590
          (     535.9888   2082.8679     -0.7424 ) (     555.1840   2062.4409     -0.7403 )
   45     1   -1728.1603    151.1499   1081.5465       -1687.7510    150.8843   1078.5237
          2    -209.3444   1399.6082    102.3015        -209.3887   1408.4191    102.1326
          3    1844.8005   -166.6032    272.0102        1840.7691   -166.8419    280.3754
          (     -18.8473   3904.9415     -0.8129 ) (       0.3479   3877.5639     -0.8134 )
   46     1   -2574.7170  -1113.8950   1679.9976       -2534.3077  -1114.1606   1676.9749
          2    -100.6940   1140.2847    112.2317        -100.7384   1149.0957    112.0628
          3     640.4782     54.6778    616.7836         636.4468     54.4391    625.1488
          (    -272.5495   4308.3037     -0.8528 ) (    -253.3544   4279.7362     -0.8511 )
   47     1   -2012.7927     48.7609    862.2977       -1972.3834     48.4953    859.2749
          2    -208.1307   1369.2478     72.5455        -208.1751   1378.0587     72.3766
          3    1551.9798   -114.1628    432.2569        1547.9484   -114.4015    440.6222
          (     -70.4293   3885.2849     -0.7666 ) (     -51.2342   3855.9772     -0.7656 )
   48     1    -418.2474   -345.2991  -1037.4854        -377.8381   -345.5647  -1040.5081
          2     -68.4872   1214.5181    -58.9065         -68.5315   1223.3291    -59.0755
          3    -539.6742     76.1276    682.9245        -543.7056     75.8889    691.2897
          (     493.0651   2130.6073     -0.7684 ) (     512.2602   2112.2699     -0.7691 )
   49     1    3204.3108     19.7712     23.4958        3244.7201     19.5056     20.4731
          2      41.8597   3124.4672     -3.3051          41.8154   3133.2781     -3.4740
          3    -433.0457    209.6897   2712.8760        -437.0771    209.4510   2721.2412
          (    3013.8847    662.7344     -0.6022 ) (    3033.0798    691.8754     -0.5323 )
   50     1    3177.9172     59.0590   -374.4941        3218.3265     58.7934   -377.5169
          2     -14.1884   3122.1028    -15.9677         -14.2328   3130.9137    -16.1366
          3    -412.7961   -158.9314   3353.6289        -416.8275   -159.1701   3361.9941
          (    3217.8830    824.1868      0.3732 ) (    3237.0781    825.1503      0.4053 )
   51     1    3178.1570     29.4605     -0.9965        3218.5663     29.1949     -4.0193
          2      38.2187   3123.1608     -5.4789          38.1743   3131.9717     -5.6478
          3    -390.3757    209.7914   2728.9791        -394.4071    209.5527   2737.3443
          (    3010.0990    619.4716     -0.6608 ) (    3029.2941    648.3297     -0.5837 )
   52     1    3178.5840     48.6361   -273.5056        3218.9933     48.3705   -276.5283
          2     -17.7420   3109.1237    -37.9863         -17.7864   3117.9346    -38.1553
          3    -449.4424   -183.9715   3293.5966        -453.4738   -184.2102   3301.9618
          (    3193.7681    764.6898      0.3424 ) (    3212.9632    768.3731      0.3695 )
   53     1    5489.9159     82.7523   -163.2330        5530.3252     82.4867   -166.2557
          2      59.3976   5413.5872    -20.8683          59.3532   5422.3981    -21.0373
          3    -905.4412    665.6821   4527.2332        -909.4726    665.4434   4535.5984
          (    5143.5787   1541.8450     -0.6610 ) (    5162.7739   1566.3229     -0.6361 )
   54     1    5281.7054    185.5049   -466.3959        5322.1147    185.2393   -469.4187
          2     -53.0754   5399.1077    -58.3631         -53.1197   5407.9187    -58.5321
          3    -790.0426   -383.3776   5731.2925        -794.0740   -383.6163   5739.6577
          (    5470.7019   1402.1729      0.2553 ) (    5489.8970   1398.3001      0.2731 )
   55     1    5522.0830     68.2450   -106.9977        5562.4923     67.9794   -110.0205
          2      63.4212   5436.3653    -14.7098          63.3768   5445.1762    -14.8788
          3   -1024.3902    668.0221   4590.5638       -1028.4216    667.7834   4598.9291
          (    5183.0040   1574.0578     -0.6095 ) (    5202.1992   1597.5808     -0.5867 )
   56     1    5211.5412    239.5783   -656.4211        5251.9505    239.3127   -659.4439
          2     -43.3829   5425.2294     -4.4808         -43.4273   5434.0403     -4.6497
          3    -731.5919   -336.7015   5908.5359        -735.6233   -336.9402   5916.9012
          (    5515.1022   1593.8817      0.2455 ) (    5534.2973   1585.7233      0.2655 )
   57     1    4269.2097    -56.2730   1232.0429        4309.6190    -56.5386   1229.0201
          2    -312.9246   6078.5760    -23.4531        -312.9690   6087.3870    -23.6220
          3    -322.3499    -11.8233  -2867.1843        -326.3813    -12.0621  -2858.8191
          (    2493.5338   8993.7308     -0.5956 ) (    2512.7290   8993.9721     -0.6023 )
   58     1    5021.5452    -39.1316    478.6955        5061.9545    -39.3972    475.6727
          2    -290.5013   6192.6112   -119.1093        -290.5457   6201.4222   -119.2782
          3    -622.7215    -28.8211  -3057.8727        -626.7529    -29.0598  -3049.5074
          (    2718.7613   9274.9292     -0.7377 ) (    2737.9564   9276.0823     -0.7443 )
   59     1    4698.3494   -152.7376   1644.5780        4738.7587   -153.0031   1641.5552
          2    -288.1598   6254.2139    -92.0736        -288.2042   6263.0249    -92.2426
          3     698.7876     32.0736  -2604.6457         694.7562     31.8349  -2596.2805
          (    2782.6392   9077.3921     -0.6821 ) (    2801.8344   9076.8016     -0.6883 )
   60     1    3987.8462   -104.8292   2337.8524        4028.2555   -105.0948   2334.8297
          2    -293.7861   6178.8675    -41.2526        -293.8305   6187.6785    -41.4215
          3     963.6877     12.9897  -2405.8130         959.6563     12.7510  -2397.4477
          (    2586.9669   9007.4063     -0.5930 ) (    2606.1621   9004.8452     -0.5990 )
```

The susceptibility's mean is -1200.9. For a cell of 975.6 Å³ that is -2.044×10⁻⁶ by volume, so the sample's own field adds −(8π/3) × (-2.044) = 17.12 ppm. Atom 1's tensor without that term has the diagonal 11.97, 15.59, 18.37, whose mean is 15.31. With the term, and averaged over like atoms, H1 has 32.44 ppm. Like atoms differ by at most 0.00 ppm before they are averaged.

| Site | σ₁₁ | σ₂₂ | σ₃₃ | Isotropic |
| --- | --- | --- | --- | --- |
| H1 | 19.8 | 23.3 | 54.2 | 32.4 |
| H2 | 21.3 | 24.2 | 55.4 | 33.6 |
| H3 | 17.9 | 24.4 | 53.6 | 32.0 |
| H4 | 21.4 | 23.2 | 57.0 | 33.9 |
| H5 | 20.3 | 24.5 | 53.3 | 32.7 |
| H6 | 16.8 | 24.1 | 53.6 | 31.5 |
| H7 | 8.0 | 24.5 | 27.0 | 19.8 |
| H8 | 23.4 | 28.3 | 44.9 | 32.2 |
| H9 | 14.6 | 21.3 | 47.3 | 27.7 |
| H10 | 6.8 | 24.4 | 26.3 | 19.2 |
| H11 | 23.1 | 27.7 | 47.1 | 32.6 |
| H12 | 10.8 | 21.6 | 49.1 | 27.2 |
| H13 | 21.4 | 26.5 | 113.6 | 53.8 |
| H14 | 16.6 | 19.6 | 58.2 | 31.5 |
| H15 | 14.8 | 24.0 | 51.6 | 30.2 |
| H16 | 21.7 | 26.3 | 114.8 | 54.3 |
| H17 | 18.6 | 19.7 | 60.3 | 32.9 |
| H18 | 12.9 | 24.3 | 55.2 | 30.8 |
| H19 | 20.3 | 22.8 | 54.1 | 32.4 |
| H20 | 20.9 | 23.7 | 51.3 | 32.0 |
| H21 | 16.2 | 23.8 | 51.9 | 30.6 |
| H22 | 19.1 | 23.0 | 52.0 | 31.4 |
| H23 | 21.7 | 23.1 | 53.2 | 32.7 |
| H24 | 17.9 | 24.0 | 51.8 | 31.2 |
| H25 | 5.2 | 23.9 | 26.9 | 18.7 |
| H26 | 22.8 | 28.1 | 45.6 | 32.2 |
| H27 | 11.4 | 21.3 | 47.1 | 26.6 |
| H28 | 7.2 | 24.0 | 28.2 | 19.8 |
| H29 | 22.8 | 29.1 | 44.4 | 32.1 |
| H30 | 15.6 | 21.0 | 45.4 | 27.3 |
| H31 | 20.9 | 28.5 | 106.0 | 51.8 |
| H32 | 18.0 | 19.1 | 59.9 | 32.3 |
| H33 | 13.7 | 24.3 | 53.8 | 30.6 |
| H34 | 20.5 | 28.3 | 104.9 | 51.2 |
| H35 | 16.3 | 19.2 | 58.5 | 31.3 |
| H36 | 16.0 | 24.0 | 50.7 | 30.2 |
| Zn1 | -2965.0 | 988.7 | 1293.9 | -227.5 |
| Zn2 | -864.2 | 1042.9 | 1293.9 | 490.9 |
| Zn3 | -2431.4 | 972.7 | 1384.5 | -24.7 |
| Zn4 | -3034.2 | 969.8 | 1284.9 | -259.8 |
| Zn5 | -2408.9 | 1045.4 | 1414.2 | 16.9 |
| Zn6 | -742.8 | 1055.2 | 1320.4 | 544.3 |
| Zn7 | -3088.9 | 948.7 | 1263.3 | -292.3 |
| Zn8 | -731.1 | 1061.0 | 1329.5 | 553.1 |
| Zn9 | -2464.9 | 1048.7 | 1411.0 | -1.7 |
| Zn10 | -3000.7 | 957.4 | 1277.0 | -255.4 |
| Zn11 | -2471.8 | 929.5 | 1382.4 | -53.3 |
| Zn12 | -815.5 | 1050.8 | 1295.3 | 510.2 |
| Rb1 | 2622.3 | 3153.5 | 3317.2 | 3031.0 |
| Rb2 | 2878.6 | 3123.3 | 3703.1 | 3235.0 |
| Rb3 | 2638.6 | 3153.1 | 3290.0 | 3027.2 |
| Rb4 | 2874.3 | 3116.1 | 3642.3 | 3210.9 |
| Cs1 | 4210.3 | 5492.8 | 5779.0 | 5160.7 |
| Cs2 | 4853.0 | 5360.3 | 6250.2 | 5487.8 |
| Cs3 | 4244.0 | 5512.6 | 5843.8 | 5200.1 |
| Cs4 | 4810.5 | 5391.6 | 6394.6 | 5532.2 |
| Au1 | -2890.9 | 4318.4 | 6104.5 | 2510.7 |
| Au2 | -3054.7 | 5039.4 | 6222.9 | 2735.9 |
| Au3 | -2781.6 | 4884.2 | 6296.6 | 2799.8 |
| Au4 | -2798.8 | 4403.9 | 6207.2 | 2604.1 |

| Site | Atoms | Isotropic shielding (ppm) | Span (ppm) | Skew |
| --- | --- | --- | --- | --- |
| H1 | 1 | 22.8 ± 9.7 | 6.3 ± 28.1 | +0.55 |
| H2 | 1 | 23.1 ± 10.6 | 6.9 ± 27.1 | +0.55 |
| H3 | 1 | 22.8 ± 9.2 | 8.5 ± 27.2 | +0.40 |
| H4 | 1 | 23.5 ± 10.3 | 4.6 ± 31.0 | +0.56 |
| H5 | 1 | 22.7 ± 10.0 | 8.8 ± 24.2 | +0.75 |
| H6 | 1 | 22.7 ± 8.8 | 7.8 ± 28.9 | +0.49 |
| H7 | 1 | 25.2 ± 5.3 | 14.0 ± 4.9 | +0.10 |
| H8 | 1 | 24.7 ± 7.5 | 14.0 ± 7.5 | -0.37 |
| H9 | 1 | 25.4 ± 2.3 | 7.2 ± 25.5 | -0.37 |
| H10 | 1 | 25.1 ± 6.0 | 14.8 ± 4.7 | +0.14 |
| H11 | 1 | 24.7 ± 7.9 | 14.7 ± 9.4 | -0.41 |
| H12 | 1 | 25.6 ± 1.6 | 6.2 ± 32.1 | -0.20 |
| H13 | 1 | 22.6 ± 31.3 | 28.3 ± 63.9 | +0.14 |
| H14 | 1 | 25.3 ± 6.2 | 11.2 ± 30.4 | +0.46 |
| H15 | 1 | 24.9 ± 5.3 | 5.4 ± 31.4 | -0.06 |
| H16 | 1 | 21.9 ± 32.4 | 30.3 ± 62.8 | +0.08 |
| H17 | 1 | 25.4 ± 7.5 | 12.6 ± 29.2 | +0.38 |
| H18 | 1 | 24.9 ± 6.0 | 5.1 ± 37.3 | +0.20 |
| H19 | 1 | 23.4 ± 9.0 | 4.0 ± 29.8 | +0.69 |
| H20 | 1 | 23.0 ± 9.0 | 7.3 ± 23.1 | +0.49 |
| H21 | 1 | 22.5 ± 8.2 | 7.9 ± 27.9 | +0.35 |
| H22 | 1 | 22.7 ± 8.7 | 5.6 ± 27.3 | +0.48 |
| H23 | 1 | 23.2 ± 9.4 | 5.6 ± 25.9 | +0.57 |
| H24 | 1 | 22.6 ± 8.6 | 8.5 ± 25.4 | +0.26 |
| H25 | 1 | 24.8 ± 6.2 | 14.2 ± 7.5 | +0.04 |
| H26 | 1 | 24.4 ± 7.8 | 15.1 ± 7.7 | -0.33 |
| H27 | 1 | 25.2 ± 1.3 | 6.2 ± 29.4 | -0.31 |
| H28 | 1 | 24.9 ± 5.1 | 13.1 ± 7.9 | -0.01 |
| H29 | 1 | 24.3 ± 7.8 | 14.5 ± 7.1 | -0.28 |
| H30 | 1 | 25.0 ± 2.3 | 7.7 ± 22.2 | -0.37 |
| H31 | 1 | 22.0 ± 29.8 | 31.3 ± 53.8 | +0.15 |
| H32 | 1 | 25.1 ± 7.2 | 13.4 ± 28.6 | +0.36 |
| H33 | 1 | 24.5 ± 6.0 | 4.8 ± 35.3 | +0.23 |
| H34 | 1 | 22.6 ± 28.7 | 28.6 ± 55.8 | +0.22 |
| H35 | 1 | 25.1 ± 6.2 | 11.5 ± 30.7 | +0.40 |
| H36 | 1 | 24.5 ± 5.8 | 5.1 ± 29.5 | -0.09 |
| Zn1 | 1 | 1386.9 ± 1614.3 | 232.5 ± 4026.5 | +0.43 |
| Zn2 | 1 | 1419.1 ± 928.2 | 361.0 ± 1797.1 | +0.73 |
| Zn3 | 1 | 1493.3 ± 1518.1 | 340.2 ± 3475.6 | +0.27 |
| Zn4 | 1 | 1391.8 ± 1651.7 | 229.3 ± 4089.8 | +0.30 |
| Zn5 | 1 | 1491.1 ± 1474.1 | 323.6 ± 3499.4 | +0.15 |
| Zn6 | 1 | 1420.2 ± 875.9 | 382.5 ± 1680.8 | +0.75 |
| Zn7 | 1 | 1383.1 ± 1675.4 | 219.8 ± 4132.4 | +0.15 |
| Zn8 | 1 | 1421.2 ± 868.1 | 383.3 ± 1677.3 | +0.79 |
| Zn9 | 1 | 1477.5 ± 1479.2 | 301.0 ± 3575.0 | +0.14 |
| Zn10 | 1 | 1377.3 ± 1632.7 | 214.3 ± 4063.4 | +0.22 |
| Zn11 | 1 | 1469.1 ± 1522.4 | 307.4 ± 3546.7 | +0.19 |
| Zn12 | 1 | 1418.9 ± 908.7 | 362.5 ± 1748.2 | +0.77 |
| Rb1 | 1 | 3162.1 ± 131.1 | 152.7 ± 542.2 | -0.13 |
| Rb2 | 1 | 3173.8 ± 61.2 | 124.8 ± 699.7 | +0.50 |
| Rb3 | 1 | 3158.7 ± 131.5 | 130.3 ± 521.0 | -0.31 |
| Rb4 | 1 | 3170.6 ± 40.3 | 116.4 ± 651.6 | +0.75 |
| Cs1 | 1 | 5542.8 ± 382.1 | 405.5 ± 1163.2 | -0.01 |
| Cs2 | 1 | 5539.6 ± 51.7 | 281.3 ± 1115.9 | +0.25 |
| Cs3 | 1 | 5551.1 ± 351.0 | 429.7 ± 1170.2 | +0.12 |
| Cs4 | 1 | 5542.1 ± 9.9 | 323.5 ± 1260.6 | -0.01 |
| Au1 | 1 | 6725.2 ± 4214.5 | 2295.9 ± 6699.5 | -0.03 |
| Au2 | 1 | 6652.1 ± 3916.2 | 2088.9 ± 7188.6 | +0.07 |
| Au3 | 1 | 6851.6 ± 4051.9 | 2089.3 ± 6988.9 | -0.07 |
| Au4 | 1 | 6931.3 ± 4327.2 | 2226.2 ± 6779.9 | -0.16 |

### H2, a competing phase

It has no shieldings, since the electrons didn't settle.

### Cs2ZnH4, a competing phase

Within 0.02 Å its space group is Pnma, and its cell of 28 atoms has these vectors in Å, which fix x, y and z: a₁ = (0.0000, -6.2681, 0.0000); a₂ = (-8.4765, 0.0000, 0.0000); a₃ = (0.0000, 0.0000, -10.8620). Each atom's number in VASP's tables for this cell (a supercell has its own), its site and its fractional coordinates are:

```
  1 H1    0.53553 0.68233 0.65240
  2 H1    0.96447 0.18233 0.84760
  3 H1    0.03553 0.31767 0.34760
  4 H1    0.46447 0.81767 0.15240
  5 H1    0.46447 0.31767 0.34760
  6 H1    0.03553 0.81767 0.15240
  7 H1    0.96447 0.68233 0.65240
  8 H1    0.53553 0.18233 0.84760
  9 H2    0.75000 0.94757 0.59638
 10 H2    0.75000 0.44757 0.90361
 11 H2    0.25000 0.05243 0.40361
 12 H2    0.25000 0.55243 0.09638
 13 H3    0.75000 0.19259 0.05992
 14 H3    0.75000 0.69259 0.44008
 15 H3    0.25000 0.80741 0.94008
 16 H3    0.25000 0.30741 0.55992
 17 Zn1   0.75000 0.75382 0.58446
 18 Zn1   0.75000 0.25383 0.91554
 19 Zn1   0.25000 0.24618 0.41554
 20 Zn1   0.25000 0.74618 0.08446
 21 Cs1   0.75000 0.84006 0.90457
 22 Cs1   0.75000 0.34006 0.59543
 23 Cs1   0.25000 0.15994 0.09543
 24 Cs1   0.25000 0.65994 0.40457
 25 Cs2   0.75000 0.51920 0.18518
 26 Cs2   0.75000 0.01920 0.31482
 27 Cs2   0.25000 0.48080 0.81482
 28 Cs2   0.25000 0.98080 0.68518
```

| Site | Atoms in the cell | Neighbours (within 1.2 times either atom's nearest, as they are or scaled by covalent radii, with no atom but hydrogen between; a cation among anions lists only those) |
| --- | --- | --- |
| H1 | 8 | 1 Zn at 1.65 Å; 5 Cs at 3.04–3.33 Å |
| H2 | 4 | 1 Zn at 1.65 Å; 5 Cs at 3.12–3.47 Å |
| H3 | 4 | 1 Zn at 1.65 Å; 5 Cs at 3.08–3.43 Å |
| Zn1 | 4 | 4 H at 1.65 Å |
| Cs1 | 4 | 11 H at 3.17–3.47 Å |
| Cs2 | 4 | 9 H at 3.04–3.29 Å |

The main mesh makes the crystal repeat after at least 25.1 Å, with 36 k-points. On it r²SCAN-L's least direct gap is 4.43 eV. VASP's susceptibility, in 10⁻⁶ cm³ per mole of cells, and its tensors, in ppm, are:

```
Approximate magnetic susceptibility, vGv (10^-6 cm^3/mole)
     1       -282.625182          0.000000          0.000000
     2          0.000000       -280.068456          0.000000
     3          0.000000          0.000000       -280.742867

CSA tensor (J. Mason, Solid State Nucl. Magn. Reson. 2, 285 (1993))
  for chemical shielding  (including the isotropic core contribution)
  BDIR labels direction of applied magnetic field (i.e. B0)
  For BDIR==1, B0 along x-axis, etc.
  Induced field listed along cartesian directions for each BDIR
 ------------------------------------------------------------------------------------------
                 EXCLUDING G=0 CONTRIBUTION              INCLUDING G=0 CONTRIBUTION
 ------------------------------------------------------------------------------------------
  ion  BDIR            X           Y           Z                X           Y           Z
          (   iso_shield        span        skew ) (   iso_shield        span        skew )
 ------------------------------------------------------------------------------------------
    1     1      19.4393      1.4376     -0.6466          29.0760      1.4376     -0.6466
          2       1.2895     21.0800     -1.9299           1.2895     30.6543     -1.9299
          3      -0.9667     -2.1117     19.1806          -0.9667     -2.1117     28.7697
          (      19.9000      5.1615      0.6692 ) (      29.5000      5.1647      0.6529 )
    2     1      19.4393     -1.4376      0.6466          29.0760     -1.4376      0.6466
          2      -1.2895     21.0800     -1.9299          -1.2895     30.6543     -1.9299
          3       0.9667     -2.1117     19.1806           0.9667     -2.1117     28.7697
          (      19.9000      5.1615      0.6692 ) (      29.5000      5.1647      0.6529 )
    3     1      19.4393     -1.4376     -0.6466          29.0760     -1.4376     -0.6466
          2      -1.2895     21.0800      1.9299          -1.2895     30.6543      1.9299
          3      -0.9667      2.1117     19.1806          -0.9667      2.1117     28.7697
          (      19.9000      5.1615      0.6692 ) (      29.5000      5.1647      0.6529 )
    4     1      19.4393      1.4376      0.6466          29.0760      1.4376      0.6466
          2       1.2895     21.0800      1.9299           1.2895     30.6543      1.9299
          3       0.9667      2.1117     19.1806           0.9667      2.1117     28.7697
          (      19.9000      5.1615      0.6692 ) (      29.5000      5.1647      0.6529 )
    5     1      19.4393      1.4376     -0.6466          29.0760      1.4376     -0.6466
          2       1.2895     21.0800     -1.9299           1.2895     30.6543     -1.9299
          3      -0.9667     -2.1117     19.1806          -0.9667     -2.1117     28.7697
          (      19.9000      5.1615      0.6692 ) (      29.5000      5.1647      0.6529 )
    6     1      19.4393     -1.4376      0.6466          29.0760     -1.4376      0.6466
          2      -1.2895     21.0800     -1.9299          -1.2895     30.6543     -1.9299
          3       0.9667     -2.1117     19.1806           0.9667     -2.1117     28.7697
          (      19.9000      5.1615      0.6692 ) (      29.5000      5.1647      0.6529 )
    7     1      19.4393     -1.4376     -0.6466          29.0760     -1.4376     -0.6466
          2      -1.2895     21.0800      1.9299          -1.2895     30.6543      1.9299
          3      -0.9667      2.1117     19.1806          -0.9667      2.1117     28.7697
          (      19.9000      5.1615      0.6692 ) (      29.5000      5.1647      0.6529 )
    8     1      19.4393      1.4376      0.6466          29.0760      1.4376      0.6466
          2       1.2895     21.0800      1.9299           1.2895     30.6543      1.9299
          3       0.9667      2.1117     19.1806           0.9667      2.1117     28.7697
          (      19.9000      5.1615      0.6692 ) (      29.5000      5.1647      0.6529 )
    9     1      22.8583      0.0000      0.0461          32.4950      0.0000      0.0461
          2       0.0000     18.0937      0.0000           0.0000     27.6679      0.0000
          3      -0.2006     -0.0000     18.7178          -0.2006     -0.0000     28.3070
          (      19.8899      4.7661      0.7387 ) (      29.4900      4.8285      0.7359 )
   10     1      22.8583     -0.0000     -0.0461          32.4950     -0.0000     -0.0461
          2       0.0000     18.0937     -0.0000           0.0000     27.6679     -0.0000
          3       0.2006      0.0000     18.7178           0.2006      0.0000     28.3070
          (      19.8899      4.7661      0.7387 ) (      29.4900      4.8285      0.7359 )
   11     1      22.8583      0.0000      0.0461          32.4950      0.0000      0.0461
          2       0.0000     18.0937      0.0000           0.0000     27.6679      0.0000
          3      -0.2006     -0.0000     18.7178          -0.2006     -0.0000     28.3070
          (      19.8899      4.7661      0.7387 ) (      29.4900      4.8285      0.7359 )
   12     1      22.8583     -0.0000     -0.0461          32.4950     -0.0000     -0.0461
          2      -0.0000     18.0937     -0.0000          -0.0000     27.6679     -0.0000
          3       0.2006      0.0000     18.7178           0.2006      0.0000     28.3070
          (      19.8899      4.7661      0.7387 ) (      29.4900      4.8285      0.7359 )
   13     1      18.3961      0.0000     -1.4378          28.0329      0.0000     -1.4378
          2       0.0000     18.9242      0.0000           0.0000     28.4985      0.0000
          3      -1.3299     -0.0000     22.3977          -1.3299     -0.0000     31.9869
          (      19.9060      4.8655      0.6054 ) (      29.5061      4.8265      0.6263 )
   14     1      18.3961      0.0000      1.4378          28.0329      0.0000      1.4378
          2      -0.0000     18.9242      0.0000          -0.0000     28.4985      0.0000
          3       1.3299     -0.0000     22.3977           1.3299     -0.0000     31.9869
          (      19.9060      4.8655      0.6054 ) (      29.5061      4.8265      0.6263 )
   15     1      18.3961      0.0000     -1.4378          28.0329      0.0000     -1.4378
          2       0.0000     18.9242     -0.0000           0.0000     28.4985     -0.0000
          3      -1.3299     -0.0000     22.3977          -1.3299     -0.0000     31.9869
          (      19.9060      4.8655      0.6054 ) (      29.5061      4.8265      0.6263 )
   16     1      18.3961      0.0000      1.4378          28.0329      0.0000      1.4378
          2      -0.0000     18.9242     -0.0000          -0.0000     28.4985     -0.0000
          3       1.3299      0.0000     22.3977           1.3299      0.0000     31.9869
          (      19.9060      4.8655      0.6054 ) (      29.5061      4.8265      0.6263 )
   17     1    1350.3291      0.0000     18.4178        1359.9658      0.0000     18.4178
          2      -0.0000   1283.3995      0.0000          -0.0000   1292.9737      0.0000
          3      17.2113      0.0000   1309.6221          17.2113      0.0000   1319.2112
          (    1314.4502     73.6246      0.4695 ) (    1324.0502     73.6812      0.4694 )
   18     1    1350.3291      0.0000    -18.4178        1359.9658      0.0000    -18.4178
          2       0.0000   1283.3995     -0.0000           0.0000   1292.9737     -0.0000
          3     -17.2113      0.0000   1309.6221         -17.2113      0.0000   1319.2112
          (    1314.4502     73.6246      0.4695 ) (    1324.0502     73.6812      0.4694 )
   19     1    1350.3291      0.0000     18.4178        1359.9658      0.0000     18.4178
          2      -0.0000   1283.3995      0.0000          -0.0000   1292.9737      0.0000
          3      17.2113      0.0000   1309.6221          17.2113      0.0000   1319.2112
          (    1314.4502     73.6246      0.4695 ) (    1324.0502     73.6812      0.4694 )
   20     1    1350.3291      0.0000    -18.4178        1359.9658      0.0000    -18.4178
          2       0.0000   1283.3995     -0.0000           0.0000   1292.9737     -0.0000
          3     -17.2113      0.0000   1309.6221         -17.2113      0.0000   1319.2112
          (    1314.4502     73.6246      0.4695 ) (    1324.0502     73.6812      0.4694 )
   21     1    5439.4458      0.0000     26.9387        5449.0825      0.0000     26.9387
          2      -0.0000   5535.9310     -0.0000          -0.0000   5545.5053     -0.0000
          3       3.3294     -0.0000   5448.3500           3.3294     -0.0000   5457.9392
          (    5474.5756    107.8084      0.4147 ) (    5484.1756    107.7631      0.4147 )
   22     1    5439.4458      0.0000    -26.9387        5449.0825      0.0000    -26.9387
          2      -0.0000   5535.9310      0.0000          -0.0000   5545.5053      0.0000
          3      -3.3294      0.0000   5448.3500          -3.3294      0.0000   5457.9392
          (    5474.5756    107.8084      0.4147 ) (    5484.1756    107.7631      0.4147 )
   23     1    5439.4458      0.0000     26.9387        5449.0825      0.0000     26.9387
          2       0.0000   5535.9310     -0.0000           0.0000   5545.5053     -0.0000
          3       3.3294     -0.0000   5448.3500           3.3294     -0.0000   5457.9392
          (    5474.5756    107.8084      0.4147 ) (    5484.1756    107.7631      0.4147 )
   24     1    5439.4458      0.0000    -26.9387        5449.0825      0.0000    -26.9387
          2       0.0000   5535.9310      0.0000           0.0000   5545.5053      0.0000
          3      -3.3294      0.0000   5448.3500          -3.3294      0.0000   5457.9392
          (    5474.5756    107.8084      0.4147 ) (    5484.1756    107.7631      0.4147 )
   25     1    5378.1258      0.0000     15.2607        5387.7626      0.0000     15.2607
          2       0.0000   5318.4768      0.0000           0.0000   5328.0511      0.0000
          3      12.4052     -0.0000   5387.4811          12.4052     -0.0000   5397.0703
          (    5361.3613     78.9291     -0.2600 ) (    5370.9613     78.9602     -0.2606 )
   26     1    5378.1258      0.0000    -15.2607        5387.7626      0.0000    -15.2607
          2       0.0000   5318.4768     -0.0000           0.0000   5328.0511     -0.0000
          3     -12.4052     -0.0000   5387.4811         -12.4052     -0.0000   5397.0703
          (    5361.3613     78.9291     -0.2600 ) (    5370.9613     78.9602     -0.2606 )
   27     1    5378.1258      0.0000     15.2607        5387.7626      0.0000     15.2607
          2       0.0000   5318.4768      0.0000           0.0000   5328.0511      0.0000
          3      12.4052      0.0000   5387.4811          12.4052      0.0000   5397.0703
          (    5361.3613     78.9291     -0.2600 ) (    5370.9613     78.9602     -0.2606 )
   28     1    5378.1258      0.0000    -15.2607        5387.7626      0.0000    -15.2607
          2       0.0000   5318.4768     -0.0000           0.0000   5328.0511     -0.0000
          3     -12.4052     -0.0000   5387.4811         -12.4052     -0.0000   5397.0703
          (    5361.3613     78.9291     -0.2600 ) (    5370.9613     78.9602     -0.2606 )
```

The susceptibility's mean is -281.1. For a cell of 577.1 Å³ that is -0.809×10⁻⁶ by volume, so the sample's own field adds −(8π/3) × (-0.809) = 6.78 ppm. Atom 1's tensor without that term has the diagonal 19.44, 21.08, 19.18, whose mean is 19.90. With the term, and averaged over like atoms, H1 has 26.68 ppm. Like atoms differ by at most 0.00 ppm before they are averaged.

| Site | σ₁₁ | σ₂₂ | σ₃₃ | Isotropic |
| --- | --- | --- | --- | --- |
| H1 | 24.7 | 25.6 | 29.8 | 26.7 |
| H2 | 24.8 | 25.5 | 29.7 | 26.7 |
| H3 | 24.8 | 25.7 | 29.6 | 26.7 |
| Zn1 | 1290.2 | 1309.7 | 1363.8 | 1321.2 |
| Cs1 | 5434.9 | 5466.5 | 5542.7 | 5481.4 |
| Cs2 | 5325.2 | 5375.0 | 5404.2 | 5368.1 |

The coarser mesh makes the crystal repeat after at least 17 Å, with 12 k-points. On it r²SCAN-L's least direct gap is 4.58 eV. VASP's susceptibility, in 10⁻⁶ cm³ per mole of cells, and its tensors, in ppm, are:

```
Approximate magnetic susceptibility, vGv (10^-6 cm^3/mole)
     1       -282.395392          0.000000          0.000000
     2          0.000000       -277.566832          0.000000
     3          0.000000          0.000000       -278.592862

CSA tensor (J. Mason, Solid State Nucl. Magn. Reson. 2, 285 (1993))
  for chemical shielding  (including the isotropic core contribution)
  BDIR labels direction of applied magnetic field (i.e. B0)
  For BDIR==1, B0 along x-axis, etc.
  Induced field listed along cartesian directions for each BDIR
 ------------------------------------------------------------------------------------------
                 EXCLUDING G=0 CONTRIBUTION              INCLUDING G=0 CONTRIBUTION
 ------------------------------------------------------------------------------------------
  ion  BDIR            X           Y           Z                X           Y           Z
          (   iso_shield        span        skew ) (   iso_shield        span        skew )
 ------------------------------------------------------------------------------------------
    1     1      19.4232      1.4355     -0.6531          29.0516      1.4355     -0.6531
          2       1.2819     21.0412     -1.9248           1.2819     30.5480     -1.9248
          3      -0.9765     -2.1033     19.1335          -0.9765     -2.1033     28.6615
          (      19.8660      5.1570      0.6631 ) (      29.4204      5.1673      0.6299 )
    2     1      19.4232     -1.4355      0.6531          29.0516     -1.4355      0.6531
          2      -1.2819     21.0412     -1.9248          -1.2819     30.5480     -1.9248
          3       0.9765     -2.1033     19.1335           0.9765     -2.1033     28.6615
          (      19.8660      5.1570      0.6631 ) (      29.4204      5.1673      0.6299 )
    3     1      19.4232     -1.4355     -0.6531          29.0516     -1.4355     -0.6531
          2      -1.2819     21.0412      1.9248          -1.2819     30.5480      1.9248
          3      -0.9765      2.1033     19.1335          -0.9765      2.1033     28.6615
          (      19.8660      5.1570      0.6631 ) (      29.4204      5.1673      0.6299 )
    4     1      19.4232      1.4355      0.6531          29.0516      1.4355      0.6531
          2       1.2819     21.0412      1.9248           1.2819     30.5480      1.9248
          3       0.9765      2.1033     19.1335           0.9765      2.1033     28.6615
          (      19.8660      5.1570      0.6631 ) (      29.4204      5.1673      0.6299 )
    5     1      19.4232      1.4355     -0.6531          29.0516      1.4355     -0.6531
          2       1.2819     21.0412     -1.9248           1.2819     30.5480     -1.9248
          3      -0.9765     -2.1033     19.1335          -0.9765     -2.1033     28.6615
          (      19.8660      5.1570      0.6631 ) (      29.4204      5.1673      0.6299 )
    6     1      19.4232     -1.4355      0.6531          29.0516     -1.4355      0.6531
          2      -1.2819     21.0412     -1.9248          -1.2819     30.5480     -1.9248
          3       0.9765     -2.1033     19.1335           0.9765     -2.1033     28.6615
          (      19.8660      5.1570      0.6631 ) (      29.4204      5.1673      0.6299 )
    7     1      19.4232     -1.4355     -0.6531          29.0516     -1.4355     -0.6531
          2      -1.2819     21.0412      1.9248          -1.2819     30.5480      1.9248
          3      -0.9765      2.1033     19.1335          -0.9765      2.1033     28.6615
          (      19.8660      5.1570      0.6631 ) (      29.4204      5.1673      0.6299 )
    8     1      19.4232      1.4355      0.6531          29.0516      1.4355      0.6531
          2       1.2819     21.0412      1.9248           1.2819     30.5480      1.9248
          3       0.9765      2.1033     19.1335           0.9765      2.1033     28.6615
          (      19.8660      5.1570      0.6631 ) (      29.4204      5.1673      0.6299 )
    9     1      22.8605      0.0000      0.0696          32.4889      0.0000      0.0696
          2       0.0000     17.9972     -0.0000           0.0000     27.5040     -0.0000
          3      -0.2022      0.0000     18.6226          -0.2022      0.0000     28.1506
          (      19.8268      4.8643      0.7433 ) (      29.3812      4.9859      0.7410 )
   10     1      22.8605      0.0000     -0.0696          32.4889      0.0000     -0.0696
          2      -0.0000     17.9972      0.0000          -0.0000     27.5040      0.0000
          3       0.2022      0.0000     18.6226           0.2022      0.0000     28.1506
          (      19.8268      4.8643      0.7433 ) (      29.3812      4.9859      0.7410 )
   11     1      22.8605     -0.0000      0.0696          32.4889     -0.0000      0.0696
          2       0.0000     17.9972     -0.0000           0.0000     27.5040     -0.0000
          3      -0.2022      0.0000     18.6226          -0.2022      0.0000     28.1506
          (      19.8268      4.8643      0.7433 ) (      29.3812      4.9859      0.7410 )
   12     1      22.8605      0.0000     -0.0696          32.4889      0.0000     -0.0696
          2       0.0000     17.9972      0.0000           0.0000     27.5040      0.0000
          3       0.2022     -0.0000     18.6226           0.2022     -0.0000     28.1506
          (      19.8268      4.8643      0.7433 ) (      29.3812      4.9859      0.7410 )
   13     1      18.4192      0.0000     -1.4374          28.0476      0.0000     -1.4374
          2       0.0000     18.9132     -0.0000           0.0000     28.4200     -0.0000
          3      -1.3207      0.0000     22.3857          -1.3207      0.0000     31.9137
          (      19.9060      4.8311      0.6165 ) (      29.4604      4.7490      0.6573 )
   14     1      18.4192     -0.0000      1.4374          28.0476     -0.0000      1.4374
          2       0.0000     18.9132      0.0000           0.0000     28.4200      0.0000
          3       1.3207      0.0000     22.3857           1.3207      0.0000     31.9137
          (      19.9060      4.8311      0.6165 ) (      29.4604      4.7490      0.6573 )
   15     1      18.4192      0.0000     -1.4374          28.0476      0.0000     -1.4374
          2       0.0000     18.9132      0.0000           0.0000     28.4200      0.0000
          3      -1.3207      0.0000     22.3857          -1.3207      0.0000     31.9137
          (      19.9060      4.8311      0.6165 ) (      29.4604      4.7490      0.6573 )
   16     1      18.4192     -0.0000      1.4374          28.0476     -0.0000      1.4374
          2       0.0000     18.9132      0.0000           0.0000     28.4200      0.0000
          3       1.3207      0.0000     22.3857           1.3207      0.0000     31.9137
          (      19.9060      4.8311      0.6165 ) (      29.4604      4.7490      0.6573 )
   17     1    1351.2325     -0.0000     20.0501        1360.8609     -0.0000     20.0501
          2       0.0000   1285.7181     -0.0000           0.0000   1295.2249     -0.0000
          3      18.4652      0.0000   1310.8822          18.4652      0.0000   1320.4102
          (    1315.9443     73.2299      0.5235 ) (    1325.4987     73.3377      0.5232 )
   18     1    1351.2325      0.0000    -20.0501        1360.8609      0.0000    -20.0501
          2       0.0000   1285.7181      0.0000           0.0000   1295.2249      0.0000
          3     -18.4652      0.0000   1310.8822         -18.4652      0.0000   1320.4102
          (    1315.9443     73.2299      0.5235 ) (    1325.4987     73.3377      0.5232 )
   19     1    1351.2325      0.0000     20.0501        1360.8609      0.0000     20.0501
          2       0.0000   1285.7181     -0.0000           0.0000   1295.2249     -0.0000
          3      18.4652      0.0000   1310.8822          18.4652      0.0000   1320.4102
          (    1315.9443     73.2299      0.5235 ) (    1325.4987     73.3377      0.5232 )
   20     1    1351.2325      0.0000    -20.0501        1360.8609      0.0000    -20.0501
          2       0.0000   1285.7181      0.0000           0.0000   1295.2249      0.0000
          3     -18.4652      0.0000   1310.8822         -18.4652      0.0000   1320.4102
          (    1315.9443     73.2299      0.5235 ) (    1325.4987     73.3377      0.5232 )
   21     1    5442.4496      0.0000     27.6153        5452.0780      0.0000     27.6153
          2       0.0000   5547.8964      0.0000           0.0000   5557.4032      0.0000
          3       5.9320      0.0000   5467.1747           5.9320      0.0000   5476.7027
          (    5485.8402    113.9214      0.2684 ) (    5495.3946    113.8202      0.2688 )
   22     1    5442.4496      0.0000    -27.6153        5452.0780      0.0000    -27.6153
          2      -0.0000   5547.8964      0.0000          -0.0000   5557.4032      0.0000
          3      -5.9320     -0.0000   5467.1747          -5.9320     -0.0000   5476.7027
          (    5485.8402    113.9214      0.2684 ) (    5495.3946    113.8202      0.2688 )
   23     1    5442.4496      0.0000     27.6153        5452.0780      0.0000     27.6153
          2      -0.0000   5547.8964      0.0000          -0.0000   5557.4032      0.0000
          3       5.9320      0.0000   5467.1747           5.9320      0.0000   5476.7027
          (    5485.8402    113.9214      0.2684 ) (    5495.3946    113.8202      0.2688 )
   24     1    5442.4496      0.0000    -27.6153        5452.0780      0.0000    -27.6153
          2       0.0000   5547.8964      0.0000           0.0000   5557.4032      0.0000
          3      -5.9320      0.0000   5467.1747          -5.9320      0.0000   5476.7027
          (    5485.8402    113.9214      0.2684 ) (    5495.3946    113.8202      0.2688 )
   25     1    5379.6613     -0.0000     12.0669        5389.2897     -0.0000     12.0669
          2       0.0000   5314.5127     -0.0000           0.0000   5324.0194     -0.0000
          3      15.4154     -0.0000   5386.3919          15.4154     -0.0000   5395.9199
          (    5360.1886     82.6612     -0.3154 ) (    5369.7430     82.7208     -0.3165 )
   26     1    5379.6613      0.0000    -12.0669        5389.2897      0.0000    -12.0669
          2      -0.0000   5314.5127     -0.0000          -0.0000   5324.0194     -0.0000
          3     -15.4154     -0.0000   5386.3919         -15.4154     -0.0000   5395.9199
          (    5360.1886     82.6612     -0.3154 ) (    5369.7430     82.7208     -0.3165 )
   27     1    5379.6613     -0.0000     12.0669        5389.2897     -0.0000     12.0669
          2       0.0000   5314.5127     -0.0000           0.0000   5324.0194     -0.0000
          3      15.4154     -0.0000   5386.3919          15.4154     -0.0000   5395.9199
          (    5360.1886     82.6612     -0.3154 ) (    5369.7430     82.7208     -0.3165 )
   28     1    5379.6613      0.0000    -12.0669        5389.2897      0.0000    -12.0669
          2      -0.0000   5314.5127     -0.0000          -0.0000   5324.0194     -0.0000
          3     -15.4154     -0.0000   5386.3919         -15.4154     -0.0000   5395.9199
          (    5360.1886     82.6612     -0.3154 ) (    5369.7430     82.7208     -0.3165 )
```

The susceptibility's mean is -279.5. For a cell of 577.1 Å³ that is -0.804×10⁻⁶ by volume, so the sample's own field adds −(8π/3) × (-0.804) = 6.74 ppm. Atom 1's tensor without that term has the diagonal 19.42, 21.04, 19.13, whose mean is 19.87. With the term, and averaged over like atoms, H1 has 26.60 ppm. Like atoms differ by at most 0.00 ppm before they are averaged.

| Site | σ₁₁ | σ₂₂ | σ₃₃ | Isotropic |
| --- | --- | --- | --- | --- |
| H1 | 24.6 | 25.5 | 29.7 | 26.6 |
| H2 | 24.7 | 25.3 | 29.7 | 26.6 |
| H3 | 24.8 | 25.6 | 29.5 | 26.6 |
| Zn1 | 1292.4 | 1309.9 | 1365.7 | 1322.7 |
| Cs1 | 5440.8 | 5482.4 | 5554.6 | 5492.6 |
| Cs2 | 5321.2 | 5375.7 | 5403.9 | 5366.9 |

| Site | Atoms | Isotropic shielding (ppm) | Span (ppm) | Skew |
| --- | --- | --- | --- | --- |
| H1 | 8 | 26.7 ± 0.1 | 5.2 ± <0.1 | +0.65 |
| H2 | 4 | 26.7 ± 0.1 | 4.8 ± 0.2 | +0.74 |
| H3 | 4 | 26.7 ± <0.1 | 4.8 ± 0.1 | +0.63 |
| Zn1 | 4 | 1321.2 ± 1.5 | 73.7 ± 0.3 | +0.47 |
| Cs1 | 4 | 5481.4 ± 11.2 | 107.8 ± 6.1 | +0.41 |
| Cs2 | 4 | 5368.1 ± 1.2 | 79.0 ± 3.8 | -0.26 |

### Rb2ZnH4, a competing phase

Within 0.02 Å its space group is Pnma, and its cell of 28 atoms has these vectors in Å, which fix x, y and z: a₁ = (0.0000, -5.9740, 0.0000); a₂ = (-8.0553, 0.0000, 0.0000); a₃ = (0.0000, 0.0000, -10.4477). Each atom's number in VASP's tables for this cell (a supercell has its own), its site and its fractional coordinates are:

```
  1 H1    0.02559 0.18253 0.15267
  2 H1    0.47441 0.68253 0.34733
  3 H1    0.52559 0.81747 0.84733
  4 H1    0.97441 0.31747 0.65267
  5 H1    0.97441 0.81747 0.84733
  6 H1    0.52559 0.31747 0.65267
  7 H1    0.47441 0.18253 0.15267
  8 H1    0.02559 0.68253 0.34733
  9 H2    0.25000 0.46100 0.09412
 10 H2    0.25000 0.96100 0.40588
 11 H2    0.75000 0.53900 0.90588
 12 H2    0.75000 0.03900 0.59412
 13 H3    0.25000 0.69380 0.56748
 14 H3    0.25000 0.19380 0.93252
 15 H3    0.75000 0.30620 0.43252
 16 H3    0.75000 0.80620 0.06748
 17 Zn1   0.25000 0.25776 0.08238
 18 Zn1   0.25000 0.75776 0.41762
 19 Zn1   0.75000 0.74224 0.91762
 20 Zn1   0.75000 0.24224 0.58238
 21 Rb1   0.25000 0.33991 0.40425
 22 Rb1   0.25000 0.83992 0.09575
 23 Rb1   0.75000 0.66008 0.59575
 24 Rb1   0.75000 0.16008 0.90425
 25 Rb2   0.25000 0.01809 0.68561
 26 Rb2   0.25000 0.51809 0.81439
 27 Rb2   0.75000 0.98191 0.31439
 28 Rb2   0.75000 0.48191 0.18561
```

| Site | Atoms in the cell | Neighbours (within 1.2 times either atom's nearest, as they are or scaled by covalent radii, with no atom but hydrogen between; a cation among anions lists only those) |
| --- | --- | --- |
| H1 | 8 | 1 Zn at 1.64 Å; 5 Rb at 2.86–3.21 Å |
| H2 | 4 | 1 Zn at 1.64 Å; 5 Rb at 2.96–3.38 Å |
| H3 | 4 | 1 Zn at 1.65 Å; 5 Rb at 2.89–3.32 Å |
| Zn1 | 4 | 4 H at 1.64–1.65 Å |
| Rb1 | 4 | 11 H at 3.01–3.38 Å |
| Rb2 | 4 | 9 H at 2.86–3.14 Å |

The main mesh makes the crystal repeat after at least 29.9 Å, with 60 k-points. On it r²SCAN-L's least direct gap is 4.63 eV. VASP's susceptibility, in 10⁻⁶ cm³ per mole of cells, and its tensors, in ppm, are:

```
Approximate magnetic susceptibility, vGv (10^-6 cm^3/mole)
     1       -244.196798          0.000000          0.000000
     2          0.000000       -240.377126          0.000000
     3          0.000000          0.000000       -241.058191

CSA tensor (J. Mason, Solid State Nucl. Magn. Reson. 2, 285 (1993))
  for chemical shielding  (including the isotropic core contribution)
  BDIR labels direction of applied magnetic field (i.e. B0)
  For BDIR==1, B0 along x-axis, etc.
  Induced field listed along cartesian directions for each BDIR
 ------------------------------------------------------------------------------------------
                 EXCLUDING G=0 CONTRIBUTION              INCLUDING G=0 CONTRIBUTION
 ------------------------------------------------------------------------------------------
  ion  BDIR            X           Y           Z                X           Y           Z
          (   iso_shield        span        skew ) (   iso_shield        span        skew )
 ------------------------------------------------------------------------------------------
    1     1      20.2073      1.6239     -0.8597          29.0657      1.6239     -0.8597
          2       1.4304     22.2755     -2.1235           1.4304     31.0232     -2.1235
          3      -1.1720     -2.2689     20.1497          -1.1720     -2.2689     28.9053
          (      20.8775      5.6762      0.7717 ) (      29.6647      5.6897      0.7419 )
    2     1      20.2073     -1.6239      0.8597          29.0657     -1.6239      0.8597
          2      -1.4304     22.2755     -2.1235          -1.4304     31.0232     -2.1235
          3       1.1720     -2.2689     20.1497           1.1720     -2.2689     28.9053
          (      20.8775      5.6762      0.7717 ) (      29.6647      5.6897      0.7419 )
    3     1      20.2073     -1.6239     -0.8597          29.0657     -1.6239     -0.8597
          2      -1.4304     22.2755      2.1235          -1.4304     31.0232      2.1235
          3      -1.1720      2.2689     20.1497          -1.1720      2.2689     28.9053
          (      20.8775      5.6762      0.7717 ) (      29.6647      5.6897      0.7419 )
    4     1      20.2073      1.6239      0.8597          29.0657      1.6239      0.8597
          2       1.4304     22.2755      2.1235           1.4304     31.0232      2.1235
          3       1.1720      2.2689     20.1497           1.1720      2.2689     28.9053
          (      20.8775      5.6762      0.7717 ) (      29.6647      5.6897      0.7419 )
    5     1      20.2073      1.6239     -0.8597          29.0657      1.6239     -0.8597
          2       1.4304     22.2755     -2.1235           1.4304     31.0232     -2.1235
          3      -1.1720     -2.2689     20.1497          -1.1720     -2.2689     28.9053
          (      20.8775      5.6762      0.7717 ) (      29.6647      5.6897      0.7419 )
    6     1      20.2073     -1.6239      0.8597          29.0657     -1.6239      0.8597
          2      -1.4304     22.2755     -2.1235          -1.4304     31.0232     -2.1235
          3       1.1720     -2.2689     20.1497           1.1720     -2.2689     28.9053
          (      20.8775      5.6762      0.7717 ) (      29.6647      5.6897      0.7419 )
    7     1      20.2073     -1.6239     -0.8597          29.0657     -1.6239     -0.8597
          2      -1.4304     22.2755      2.1235          -1.4304     31.0232      2.1235
          3      -1.1720      2.2689     20.1497          -1.1720      2.2689     28.9053
          (      20.8775      5.6762      0.7717 ) (      29.6647      5.6897      0.7419 )
    8     1      20.2073      1.6239      0.8597          29.0657      1.6239      0.8597
          2       1.4304     22.2755      2.1235           1.4304     31.0232      2.1235
          3       1.1720      2.2689     20.1497           1.1720      2.2689     28.9053
          (      20.8775      5.6762      0.7717 ) (      29.6647      5.6897      0.7419 )
    9     1      24.3717      0.0000      0.2456          33.2301      0.0000      0.2456
          2       0.0000     18.8715     -0.0000           0.0000     27.6192     -0.0000
          3       0.0206      0.0000     19.2928           0.0206      0.0000     28.0484
          (      20.8454      5.5037      0.8482 ) (      29.6326      5.6143      0.8483 )
   10     1      24.3717      0.0000     -0.2456          33.2301      0.0000     -0.2456
          2       0.0000     18.8715      0.0000           0.0000     27.6192      0.0000
          3      -0.0206     -0.0000     19.2928          -0.0206     -0.0000     28.0484
          (      20.8454      5.5037      0.8482 ) (      29.6326      5.6143      0.8483 )
   11     1      24.3717      0.0000      0.2456          33.2301      0.0000      0.2456
          2       0.0000     18.8715     -0.0000           0.0000     27.6192     -0.0000
          3       0.0206     -0.0000     19.2928           0.0206     -0.0000     28.0484
          (      20.8454      5.5037      0.8482 ) (      29.6326      5.6143      0.8483 )
   12     1      24.3717      0.0000     -0.2456          33.2301      0.0000     -0.2456
          2       0.0000     18.8715      0.0000           0.0000     27.6192      0.0000
          3      -0.0206     -0.0000     19.2928          -0.0206     -0.0000     28.0484
          (      20.8454      5.5037      0.8482 ) (      29.6326      5.6143      0.8483 )
   13     1      19.4647      0.0000     -1.5422          28.3230      0.0000     -1.5422
          2      -0.0000     19.6612     -0.0000          -0.0000     28.4089     -0.0000
          3      -1.4442     -0.0000     23.7351          -1.4442     -0.0000     32.4907
          (      20.9537      5.2110      0.7441 ) (      29.7409      5.1271      0.7794 )
   14     1      19.4647     -0.0000      1.5422          28.3230     -0.0000      1.5422
          2       0.0000     19.6612      0.0000           0.0000     28.4089      0.0000
          3       1.4442      0.0000     23.7351           1.4442      0.0000     32.4907
          (      20.9537      5.2110      0.7441 ) (      29.7409      5.1271      0.7794 )
   15     1      19.4647      0.0000     -1.5422          28.3230      0.0000     -1.5422
          2      -0.0000     19.6612     -0.0000          -0.0000     28.4089     -0.0000
          3      -1.4442     -0.0000     23.7351          -1.4442     -0.0000     32.4907
          (      20.9537      5.2110      0.7441 ) (      29.7409      5.1271      0.7794 )
   16     1      19.4647     -0.0000      1.5422          28.3230     -0.0000      1.5422
          2       0.0000     19.6612      0.0000           0.0000     28.4089      0.0000
          3       1.4442      0.0000     23.7351           1.4442      0.0000     32.4907
          (      20.9537      5.2110      0.7441 ) (      29.7409      5.1271      0.7794 )
   17     1    1371.4817      0.0000      9.4060        1380.3400      0.0000      9.4060
          2      -0.0000   1318.4181      0.0000          -0.0000   1327.1658      0.0000
          3       9.5246     -0.0000   1335.6764           9.5246     -0.0000   1344.4319
          (    1341.8587     55.4118      0.4618 ) (    1350.6459     55.5164      0.4624 )
   18     1    1371.4817     -0.0000     -9.4060        1380.3400     -0.0000     -9.4060
          2      -0.0000   1318.4181      0.0000          -0.0000   1327.1658      0.0000
          3      -9.5246      0.0000   1335.6764          -9.5246      0.0000   1344.4319
          (    1341.8587     55.4118      0.4618 ) (    1350.6459     55.5164      0.4624 )
   19     1    1371.4817      0.0000      9.4060        1380.3400      0.0000      9.4060
          2       0.0000   1318.4181      0.0000           0.0000   1327.1658      0.0000
          3       9.5246     -0.0000   1335.6764           9.5246     -0.0000   1344.4319
          (    1341.8587     55.4118      0.4618 ) (    1350.6459     55.5164      0.4624 )
   20     1    1371.4817      0.0000     -9.4060        1380.3400      0.0000     -9.4060
          2      -0.0000   1318.4181     -0.0000          -0.0000   1327.1658     -0.0000
          3      -9.5246      0.0000   1335.6764          -9.5246      0.0000   1344.4319
          (    1341.8587     55.4118      0.4618 ) (    1350.6459     55.5164      0.4624 )
   21     1    3109.4125      0.0000      9.0759        3118.2708      0.0000      9.0759
          2       0.0000   3154.1536      0.0000           0.0000   3162.9013      0.0000
          3      -4.3110     -0.0000   3111.9414          -4.3110     -0.0000   3120.6969
          (    3125.1691     46.1738      0.7663 ) (    3133.9563     46.0909      0.7680 )
   22     1    3109.4125      0.0000     -9.0759        3118.2708      0.0000     -9.0759
          2      -0.0000   3154.1536      0.0000          -0.0000   3162.9013      0.0000
          3       4.3110      0.0000   3111.9414           4.3110      0.0000   3120.6969
          (    3125.1691     46.1738      0.7663 ) (    3133.9563     46.0909      0.7680 )
   23     1    3109.4125      0.0000      9.0759        3118.2708      0.0000      9.0759
          2       0.0000   3154.1536      0.0000           0.0000   3162.9013      0.0000
          3      -4.3110     -0.0000   3111.9414          -4.3110     -0.0000   3120.6969
          (    3125.1691     46.1738      0.7663 ) (    3133.9563     46.0909      0.7680 )
   24     1    3109.4125      0.0000     -9.0759        3118.2708      0.0000     -9.0759
          2      -0.0000   3154.1536      0.0000          -0.0000   3162.9013      0.0000
          3       4.3110      0.0000   3111.9414           4.3110      0.0000   3120.6969
          (    3125.1691     46.1738      0.7663 ) (    3133.9563     46.0909      0.7680 )
   25     1    3085.0179      0.0000      8.6052        3093.8762      0.0000      8.6052
          2       0.0000   3027.4626      0.0000           0.0000   3036.2103      0.0000
          3       9.9742      0.0000   3068.9105           9.9742      0.0000   3077.6660
          (    3060.4637     61.7963     -0.2042 ) (    3069.2509     61.8893     -0.2032 )
   26     1    3085.0179      0.0000     -8.6052        3093.8762      0.0000     -8.6052
          2       0.0000   3027.4626      0.0000           0.0000   3036.2103      0.0000
          3      -9.9742      0.0000   3068.9105          -9.9742      0.0000   3077.6660
          (    3060.4637     61.7963     -0.2042 ) (    3069.2509     61.8893     -0.2032 )
   27     1    3085.0179      0.0000      8.6052        3093.8762      0.0000      8.6052
          2       0.0000   3027.4626      0.0000           0.0000   3036.2103      0.0000
          3       9.9742      0.0000   3068.9105           9.9742      0.0000   3077.6660
          (    3060.4637     61.7963     -0.2042 ) (    3069.2509     61.8893     -0.2032 )
   28     1    3085.0179      0.0000     -8.6052        3093.8762      0.0000     -8.6052
          2       0.0000   3027.4626      0.0000           0.0000   3036.2103      0.0000
          3      -9.9742      0.0000   3068.9105          -9.9742      0.0000   3077.6660
          (    3060.4637     61.7963     -0.2042 ) (    3069.2509     61.8893     -0.2032 )
```

The susceptibility's mean is -241.9. For a cell of 502.8 Å³ that is -0.799×10⁻⁶ by volume, so the sample's own field adds −(8π/3) × (-0.799) = 6.69 ppm. Atom 1's tensor without that term has the diagonal 20.21, 22.28, 20.15, whose mean is 20.88. With the term, and averaged over like atoms, H1 has 27.57 ppm. Like atoms differ by at most 0.00 ppm before they are averaged.

| Site | σ₁₁ | σ₂₂ | σ₃₃ | Isotropic |
| --- | --- | --- | --- | --- |
| H1 | 25.4 | 26.2 | 31.1 | 27.6 |
| H2 | 25.5 | 26.0 | 31.1 | 27.5 |
| H3 | 25.7 | 26.3 | 30.9 | 27.6 |
| Zn1 | 1325.1 | 1340.0 | 1380.6 | 1348.6 |
| Rb1 | 3114.7 | 3120.1 | 3160.8 | 3131.9 |
| Rb2 | 3034.1 | 3071.4 | 3096.0 | 3067.2 |

The coarser mesh makes the crystal repeat after at least 20.9 Å, with 24 k-points. On it r²SCAN-L's least direct gap is 4.70 eV. VASP's susceptibility, in 10⁻⁶ cm³ per mole of cells, and its tensors, in ppm, are:

```
Approximate magnetic susceptibility, vGv (10^-6 cm^3/mole)
     1       -242.601851          0.000000          0.000000
     2          0.000000       -238.884619          0.000000
     3          0.000000          0.000000       -240.107690

CSA tensor (J. Mason, Solid State Nucl. Magn. Reson. 2, 285 (1993))
  for chemical shielding  (including the isotropic core contribution)
  BDIR labels direction of applied magnetic field (i.e. B0)
  For BDIR==1, B0 along x-axis, etc.
  Induced field listed along cartesian directions for each BDIR
 ------------------------------------------------------------------------------------------
                 EXCLUDING G=0 CONTRIBUTION              INCLUDING G=0 CONTRIBUTION
 ------------------------------------------------------------------------------------------
  ion  BDIR            X           Y           Z                X           Y           Z
          (   iso_shield        span        skew ) (   iso_shield        span        skew )
 ------------------------------------------------------------------------------------------
    1     1      20.2028      1.6228     -0.8589          28.9208      1.6228     -0.8589
          2       1.4307     22.2730     -2.1234           1.4307     30.9090     -2.1234
          3      -1.1722     -2.2683     20.1469          -1.1722     -2.2683     28.8644
          (      20.8742      5.6752      0.7722 ) (      29.5647      5.6482      0.7672 )
    2     1      20.2028     -1.6228      0.8589          28.9208     -1.6228      0.8589
          2      -1.4307     22.2730     -2.1234          -1.4307     30.9090     -2.1234
          3       1.1722     -2.2683     20.1469           1.1722     -2.2683     28.8644
          (      20.8742      5.6752      0.7722 ) (      29.5647      5.6482      0.7672 )
    3     1      20.2028     -1.6228     -0.8589          28.9208     -1.6228     -0.8589
          2      -1.4307     22.2730      2.1234          -1.4307     30.9090      2.1234
          3      -1.1722      2.2683     20.1469          -1.1722      2.2683     28.8644
          (      20.8742      5.6752      0.7722 ) (      29.5647      5.6482      0.7672 )
    4     1      20.2028      1.6228      0.8589          28.9208      1.6228      0.8589
          2       1.4307     22.2730      2.1234           1.4307     30.9090      2.1234
          3       1.1722      2.2683     20.1469           1.1722      2.2683     28.8644
          (      20.8742      5.6752      0.7722 ) (      29.5647      5.6482      0.7672 )
    5     1      20.2028      1.6228     -0.8589          28.9208      1.6228     -0.8589
          2       1.4307     22.2730     -2.1234           1.4307     30.9090     -2.1234
          3      -1.1722     -2.2683     20.1469          -1.1722     -2.2683     28.8644
          (      20.8742      5.6752      0.7722 ) (      29.5647      5.6482      0.7672 )
    6     1      20.2028     -1.6228      0.8589          28.9208     -1.6228      0.8589
          2      -1.4307     22.2730     -2.1234          -1.4307     30.9090     -2.1234
          3       1.1722     -2.2683     20.1469           1.1722     -2.2683     28.8644
          (      20.8742      5.6752      0.7722 ) (      29.5647      5.6482      0.7672 )
    7     1      20.2028     -1.6228     -0.8589          28.9208     -1.6228     -0.8589
          2      -1.4307     22.2730      2.1234          -1.4307     30.9090      2.1234
          3      -1.1722      2.2683     20.1469          -1.1722      2.2683     28.8644
          (      20.8742      5.6752      0.7722 ) (      29.5647      5.6482      0.7672 )
    8     1      20.2028      1.6228      0.8589          28.9208      1.6228      0.8589
          2       1.4307     22.2730      2.1234           1.4307     30.9090      2.1234
          3       1.1722      2.2683     20.1469           1.1722      2.2683     28.8644
          (      20.8742      5.6752      0.7722 ) (      29.5647      5.6482      0.7672 )
    9     1      24.3684      0.0000      0.2481          33.0864      0.0000      0.2481
          2       0.0000     18.8672      0.0000           0.0000     27.5032      0.0000
          3       0.0212      0.0000     19.2913           0.0212      0.0000     28.0087
          (      20.8423      5.5048      0.8472 ) (      29.5328      5.5867      0.8203 )
   10     1      24.3684     -0.0000     -0.2481          33.0864     -0.0000     -0.2481
          2       0.0000     18.8672      0.0000           0.0000     27.5032      0.0000
          3      -0.0212      0.0000     19.2913          -0.0212      0.0000     28.0087
          (      20.8423      5.5048      0.8472 ) (      29.5328      5.5867      0.8203 )
   11     1      24.3684      0.0000      0.2481          33.0864      0.0000      0.2481
          2       0.0000     18.8672      0.0000           0.0000     27.5032      0.0000
          3       0.0212      0.0000     19.2913           0.0212      0.0000     28.0087
          (      20.8423      5.5048      0.8472 ) (      29.5328      5.5867      0.8203 )
   12     1      24.3684     -0.0000     -0.2481          33.0864     -0.0000     -0.2481
          2       0.0000     18.8672      0.0000           0.0000     27.5032      0.0000
          3      -0.0212      0.0000     19.2913          -0.0212      0.0000     28.0087
          (      20.8423      5.5048      0.8472 ) (      29.5328      5.5867      0.8203 )
   13     1      19.4653      0.0000     -1.5424          28.1833      0.0000     -1.5424
          2      -0.0000     19.6602      0.0000          -0.0000     28.2963      0.0000
          3      -1.4441      0.0000     23.7340          -1.4441      0.0000     32.4515
          (      20.9532      5.2097      0.7445 ) (      29.6437      5.2093      0.7760 )
   14     1      19.4653      0.0000      1.5424          28.1833      0.0000      1.5424
          2      -0.0000     19.6602      0.0000          -0.0000     28.2963      0.0000
          3       1.4441      0.0000     23.7340           1.4441      0.0000     32.4515
          (      20.9532      5.2097      0.7445 ) (      29.6437      5.2093      0.7760 )
   15     1      19.4653      0.0000     -1.5424          28.1833      0.0000     -1.5424
          2      -0.0000     19.6602      0.0000          -0.0000     28.2963      0.0000
          3      -1.4441      0.0000     23.7340          -1.4441      0.0000     32.4515
          (      20.9532      5.2097      0.7445 ) (      29.6437      5.2093      0.7760 )
   16     1      19.4653      0.0000      1.5424          28.1833      0.0000      1.5424
          2      -0.0000     19.6602     -0.0000          -0.0000     28.2963     -0.0000
          3       1.4441     -0.0000     23.7340           1.4441     -0.0000     32.4515
          (      20.9532      5.2097      0.7445 ) (      29.6437      5.2093      0.7760 )
   17     1    1371.7330      0.0000      9.5966        1380.4510      0.0000      9.5966
          2      -0.0000   1318.4444      0.0000          -0.0000   1327.0804      0.0000
          3       9.5033      0.0000   1335.4947           9.5033      0.0000   1344.2121
          (    1341.8907     55.6513      0.4722 ) (    1350.5812     55.7332      0.4700 )
   18     1    1371.7330     -0.0000     -9.5966        1380.4510     -0.0000     -9.5966
          2      -0.0000   1318.4444     -0.0000          -0.0000   1327.0804     -0.0000
          3      -9.5033      0.0000   1335.4947          -9.5033      0.0000   1344.2121
          (    1341.8907     55.6513      0.4722 ) (    1350.5812     55.7332      0.4700 )
   19     1    1371.7330      0.0000      9.5966        1380.4510      0.0000      9.5966
          2      -0.0000   1318.4444      0.0000          -0.0000   1327.0804      0.0000
          3       9.5033      0.0000   1335.4947           9.5033      0.0000   1344.2121
          (    1341.8907     55.6513      0.4722 ) (    1350.5812     55.7332      0.4700 )
   20     1    1371.7330      0.0000     -9.5966        1380.4510      0.0000     -9.5966
          2      -0.0000   1318.4444     -0.0000          -0.0000   1327.0804     -0.0000
          3      -9.5033      0.0000   1335.4947          -9.5033      0.0000   1344.2121
          (    1341.8907     55.6513      0.4722 ) (    1350.5812     55.7332      0.4700 )
   21     1    3111.1182      0.0000      9.0985        3119.8362      0.0000      9.0985
          2       0.0000   3155.2404     -0.0000           0.0000   3163.8764     -0.0000
          3      -4.1175      0.0000   3112.7616          -4.1175      0.0000   3121.4791
          (    3126.3734     45.9230      0.7716 ) (    3135.0639     45.8412      0.7712 )
   22     1    3111.1182      0.0000     -9.0985        3119.8362      0.0000     -9.0985
          2      -0.0000   3155.2404      0.0000          -0.0000   3163.8764      0.0000
          3       4.1175      0.0000   3112.7616           4.1175      0.0000   3121.4791
          (    3126.3734     45.9230      0.7716 ) (    3135.0639     45.8412      0.7712 )
   23     1    3111.1182      0.0000      9.0985        3119.8362      0.0000      9.0985
          2       0.0000   3155.2404     -0.0000           0.0000   3163.8764     -0.0000
          3      -4.1175      0.0000   3112.7616          -4.1175      0.0000   3121.4791
          (    3126.3734     45.9230      0.7716 ) (    3135.0639     45.8412      0.7712 )
   24     1    3111.1182      0.0000     -9.0985        3119.8362      0.0000     -9.0985
          2      -0.0000   3155.2404      0.0000          -0.0000   3163.8764      0.0000
          3       4.1175      0.0000   3112.7616           4.1175      0.0000   3121.4791
          (    3126.3734     45.9230      0.7716 ) (    3135.0639     45.8412      0.7712 )
   25     1    3086.1114     -0.0000      8.8518        3094.8294     -0.0000      8.8518
          2       0.0000   3028.2099      0.0000           0.0000   3036.8459      0.0000
          3      10.3252      0.0000   3069.7811          10.3252      0.0000   3078.4985
          (    3061.3674     62.3304     -0.1918 ) (    3070.0579     62.4122     -0.1928 )
   26     1    3086.1114      0.0000     -8.8518        3094.8294      0.0000     -8.8518
          2       0.0000   3028.2099     -0.0000           0.0000   3036.8459     -0.0000
          3     -10.3252      0.0000   3069.7811         -10.3252      0.0000   3078.4985
          (    3061.3674     62.3304     -0.1918 ) (    3070.0579     62.4122     -0.1928 )
   27     1    3086.1114     -0.0000      8.8518        3094.8294     -0.0000      8.8518
          2       0.0000   3028.2099      0.0000           0.0000   3036.8459      0.0000
          3      10.3252      0.0000   3069.7811          10.3252      0.0000   3078.4985
          (    3061.3674     62.3304     -0.1918 ) (    3070.0579     62.4122     -0.1928 )
   28     1    3086.1114      0.0000     -8.8518        3094.8294      0.0000     -8.8518
          2       0.0000   3028.2099     -0.0000           0.0000   3036.8459     -0.0000
          3     -10.3252      0.0000   3069.7811         -10.3252      0.0000   3078.4985
          (    3061.3674     62.3304     -0.1918 ) (    3070.0579     62.4122     -0.1928 )
```

The susceptibility's mean is -240.5. For a cell of 502.8 Å³ that is -0.794×10⁻⁶ by volume, so the sample's own field adds −(8π/3) × (-0.794) = 6.66 ppm. Atom 1's tensor without that term has the diagonal 20.20, 22.27, 20.15, whose mean is 20.87. With the term, and averaged over like atoms, H1 has 27.53 ppm. Like atoms differ by at most 0.00 ppm before they are averaged.

| Site | σ₁₁ | σ₂₂ | σ₃₃ | Isotropic |
| --- | --- | --- | --- | --- |
| H1 | 25.4 | 26.1 | 31.1 | 27.5 |
| H2 | 25.5 | 25.9 | 31.1 | 27.5 |
| H3 | 25.7 | 26.3 | 30.9 | 27.6 |
| Zn1 | 1325.1 | 1339.8 | 1380.8 | 1348.5 |
| Rb1 | 3116.0 | 3121.2 | 3161.9 | 3133.0 |
| Rb2 | 3034.8 | 3072.0 | 3097.2 | 3068.0 |

| Site | Atoms | Isotropic shielding (ppm) | Span (ppm) | Skew |
| --- | --- | --- | --- | --- |
| H1 | 8 | 27.6 ± <0.1 | 5.7 ± <0.1 | +0.75 |
| H2 | 4 | 27.5 ± <0.1 | 5.6 ± <0.1 | +0.84 |
| H3 | 4 | 27.6 ± <0.1 | 5.1 ± <0.1 | +0.78 |
| Zn1 | 4 | 1348.6 ± <0.1 | 55.5 ± 0.2 | +0.46 |
| Rb1 | 4 | 3131.9 ± 1.2 | 46.1 ± 0.2 | +0.77 |
| Rb2 | 4 | 3067.2 ± 0.9 | 61.9 ± 0.5 | -0.20 |

### Zn2Au, a competing phase

It has no shieldings, since it has next to no gap in r²SCAN.

### Shifts

H's mean shielding in Cs2ZnH4 is 26.7 ppm, so H1 has a shift of 26.7 − (22.8) = +3.9 ppm. The others follow in the same way.

| Element | Reference | Its mean shielding (ppm) |
| --- | --- | --- |
| H | Cs2ZnH4 | 26.7 |
| Zn | Cs2ZnH4 | 1321.2 |
| Rb | Rb2ZnH4 | 3099.5 |
| Cs | Cs2ZnH4 | 5424.7 |

| Phase | Site | Reference | Shift (ppm) |
| --- | --- | --- | --- |
| S15 | H1 | Cs2ZnH4 | +3.9 ± 9.8 |
| S15 | H2 | Cs2ZnH4 | +3.6 ± 10.6 |
| S15 | H3 | Cs2ZnH4 | +3.9 ± 9.2 |
| S15 | H4 | Cs2ZnH4 | +3.1 ± 10.4 |
| S15 | H5 | Cs2ZnH4 | +3.9 ± 10.1 |
| S15 | H6 | Cs2ZnH4 | +4.0 ± 8.9 |
| S15 | H7 | Cs2ZnH4 | +1.5 ± 5.3 |
| S15 | H8 | Cs2ZnH4 | +2.0 ± 7.6 |
| S15 | H9 | Cs2ZnH4 | +1.3 ± 2.4 |
| S15 | H10 | Cs2ZnH4 | +1.5 ± 5.9 |
| S15 | H11 | Cs2ZnH4 | +2.0 ± 8.0 |
| S15 | H12 | Cs2ZnH4 | +1.1 ± 1.7 |
| S15 | H13 | Cs2ZnH4 | +4.1 ± 31.3 |
| S15 | H14 | Cs2ZnH4 | +1.3 ± 6.2 |
| S15 | H15 | Cs2ZnH4 | +1.8 ± 5.4 |
| S15 | H16 | Cs2ZnH4 | +4.8 ± 32.4 |
| S15 | H17 | Cs2ZnH4 | +1.3 ± 7.5 |
| S15 | H18 | Cs2ZnH4 | +1.8 ± 6.0 |
| S15 | H19 | Cs2ZnH4 | +3.3 ± 9.1 |
| S15 | H20 | Cs2ZnH4 | +3.7 ± 9.1 |
| S15 | H21 | Cs2ZnH4 | +4.2 ± 8.2 |
| S15 | H22 | Cs2ZnH4 | +4.0 ± 8.7 |
| S15 | H23 | Cs2ZnH4 | +3.5 ± 9.5 |
| S15 | H24 | Cs2ZnH4 | +4.0 ± 8.7 |
| S15 | H25 | Cs2ZnH4 | +1.8 ± 6.1 |
| S15 | H26 | Cs2ZnH4 | +2.2 ± 7.8 |
| S15 | H27 | Cs2ZnH4 | +1.4 ± 1.4 |
| S15 | H28 | Cs2ZnH4 | +1.8 ± 5.0 |
| S15 | H29 | Cs2ZnH4 | +2.3 ± 7.8 |
| S15 | H30 | Cs2ZnH4 | +1.7 ± 2.4 |
| S15 | H31 | Cs2ZnH4 | +4.7 ± 29.9 |
| S15 | H32 | Cs2ZnH4 | +1.6 ± 7.3 |
| S15 | H33 | Cs2ZnH4 | +2.1 ± 6.1 |
| S15 | H34 | Cs2ZnH4 | +4.1 ± 28.7 |
| S15 | H35 | Cs2ZnH4 | +1.6 ± 6.3 |
| S15 | H36 | Cs2ZnH4 | +2.2 ± 5.9 |
| Cs2ZnH4 | H1 | Cs2ZnH4 | +0.0 ± <0.1 |
| Cs2ZnH4 | H2 | Cs2ZnH4 | +0.0 ± <0.1 |
| Cs2ZnH4 | H3 | Cs2ZnH4 | +0.0 ± <0.1 |
| Rb2ZnH4 | H1 | Cs2ZnH4 | -0.9 ± <0.1 |
| Rb2ZnH4 | H2 | Cs2ZnH4 | -0.9 ± <0.1 |
| Rb2ZnH4 | H3 | Cs2ZnH4 | -1.0 ± <0.1 |
| S15 | Zn1 | Cs2ZnH4 | -65.6 ± 1615.8 |
| S15 | Zn2 | Cs2ZnH4 | -97.8 ± 929.6 |
| S15 | Zn3 | Cs2ZnH4 | -172.1 ± 1519.5 |
| S15 | Zn4 | Cs2ZnH4 | -70.6 ± 1653.1 |
| S15 | Zn5 | Cs2ZnH4 | -169.8 ± 1475.6 |
| S15 | Zn6 | Cs2ZnH4 | -98.9 ± 877.3 |
| S15 | Zn7 | Cs2ZnH4 | -61.9 ± 1676.9 |
| S15 | Zn8 | Cs2ZnH4 | -100.0 ± 869.6 |
| S15 | Zn9 | Cs2ZnH4 | -156.2 ± 1480.6 |
| S15 | Zn10 | Cs2ZnH4 | -56.1 ± 1634.2 |
| S15 | Zn11 | Cs2ZnH4 | -147.8 ± 1523.8 |
| S15 | Zn12 | Cs2ZnH4 | -97.7 ± 910.2 |
| Rb2ZnH4 | Zn1 | Cs2ZnH4 | -27.3 ± 1.5 |
| S15 | Rb1 | Rb2ZnH4 | -62.6 ± 132.1 |
| S15 | Rb2 | Rb2ZnH4 | -74.3 ± 60.2 |
| S15 | Rb3 | Rb2ZnH4 | -59.2 ± 132.5 |
| S15 | Rb4 | Rb2ZnH4 | -71.1 ± 39.3 |
| Rb2ZnH4 | Rb1 | Rb2ZnH4 | -32.4 ± 0.2 |
| Rb2ZnH4 | Rb2 | Rb2ZnH4 | +32.4 ± 0.2 |
| S15 | Cs1 | Cs2ZnH4 | -118.0 ± 387.1 |
| S15 | Cs2 | Cs2ZnH4 | -114.8 ± 56.8 |
| S15 | Cs3 | Cs2ZnH4 | -126.4 ± 356.0 |
| S15 | Cs4 | Cs2ZnH4 | -117.4 ± 14.9 |
| Cs2ZnH4 | Cs1 | Cs2ZnH4 | -56.6 ± 6.2 |
| Cs2ZnH4 | Cs2 | Cs2ZnH4 | +56.6 ± 6.2 |

### Pictures

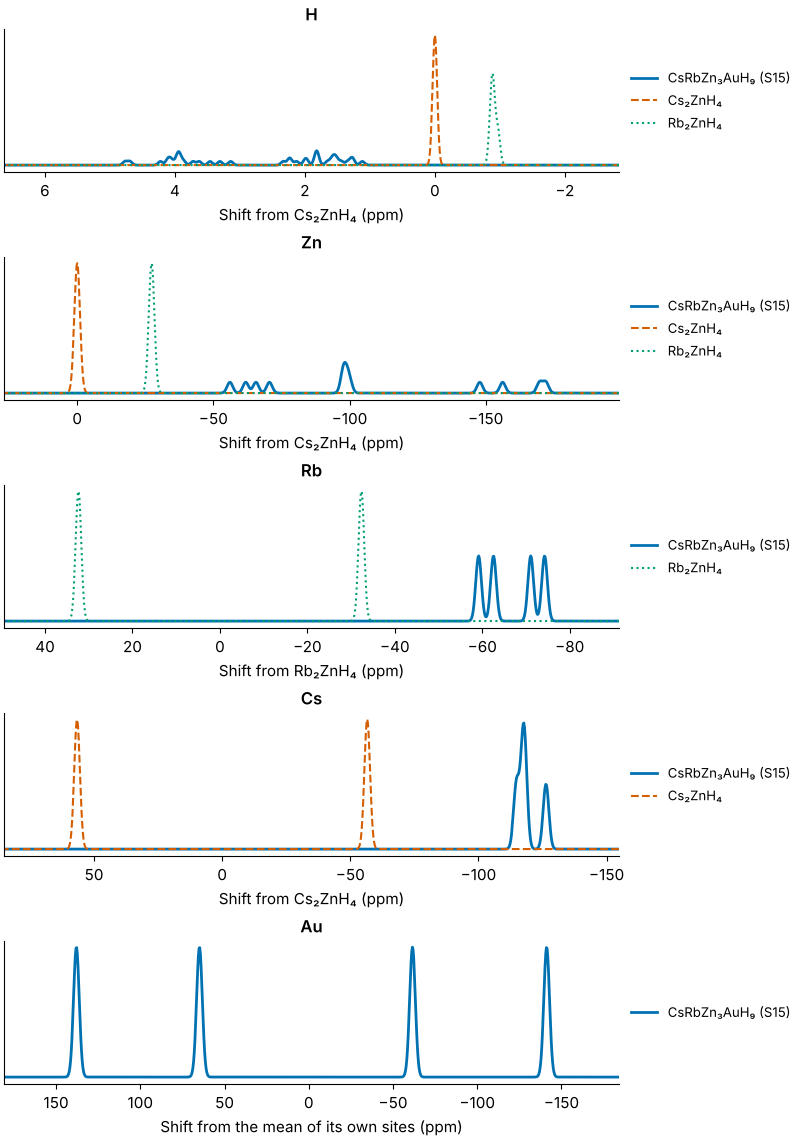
The isotropic NMR lines of CsRbZn3AuH9 (S15) and of its competing phases, as fast spinning would leave them, in r²SCAN-L. Areas follow the numbers of atoms. The widths are only for drawing, and quadrupolar shifts and broadening are left out.

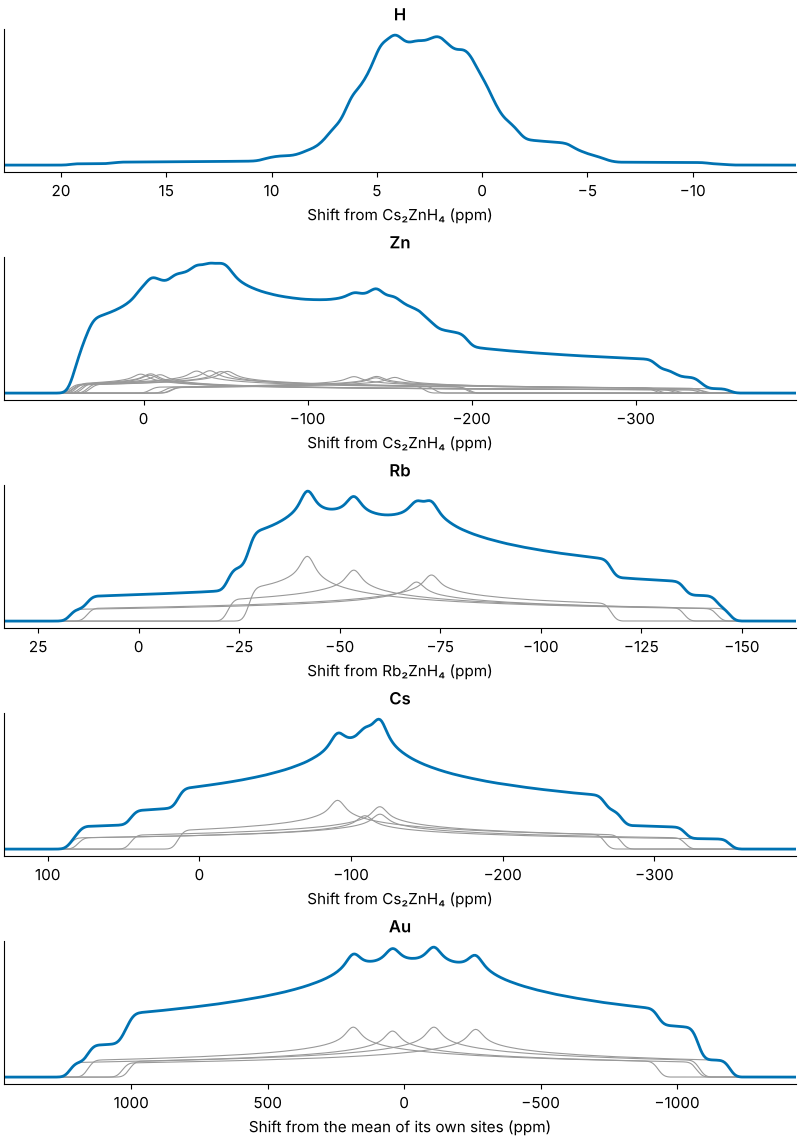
The lines of a powder of CsRbZn3AuH9 (S15) at rest, from the shieldings' anisotropy alone. Thick lines are the sums, and thin ones single sites. Quadrupolar and dipolar broadening are left out.

### Wall times

Each is the whole time from the start to the converged result. Like runs can differ several times over from one machine to another.

```
VASP, r²SCAN-L, NMR shieldings, CsRbZn3AuH9 (S15), 60 atoms, 600 eV, 4 k-points: 298.3 min on 16 virtual CPU cores (Intel(R) Xeon(R) Processor)
VASP, r²SCAN-L, NMR shieldings, CsRbZn3AuH9 (S15), 60 atoms, 600 eV, 2 k-points: 153.1 min on 16 virtual CPU cores (AMD EPYC)
VASP, r²SCAN-L, NMR shieldings, Cs2ZnH4, 28 atoms, 600 eV, 36 k-points: 66.2 min on 16 virtual CPU cores (Intel(R) Xeon(R) Processor)
VASP, r²SCAN-L, NMR shieldings, Cs2ZnH4, 28 atoms, 600 eV, 12 k-points: 15.9 min on 16 virtual CPU cores (Intel(R) Xeon(R) Processor)
VASP, r²SCAN-L, NMR shieldings, Rb2ZnH4, 28 atoms, 600 eV, 60 k-points: 76.9 min on 16 virtual CPU cores (Intel(R) Xeon(R) Processor)
VASP, r²SCAN-L, NMR shieldings, Rb2ZnH4, 28 atoms, 600 eV, 24 k-points: 22.1 min on 16 virtual CPU cores (Intel(R) Xeon(R) Processor @ 2.80GHz)
```

## Valence photoemission of CsRbZn3AuH9, polymorph S15

An X-ray ejects a valence electron from close to a nucleus, where its orbital is much as in the free atom. So the spectrum is the density of filled states, with each element's s, p, d and f parts weighted by that atomic shell's cross-section: I(E) = Σ (σ/s) × D(E), with s the share that is explained below. The weights fall at different rates as the photons harden, so two photon energies tell the orbitals apart.

The states are from r²SCAN, at a cutoff of 500 eV, on the structure that r²SCAN+rVV10 relaxed, and are repeated in LAK, a meta-GGA of another design, for an error bar. Their energies are Kohn–Sham levels, which put localised bands at too small a binding energy. Spin–orbit splitting, satellites, lifetimes and the angle of emission are left out. Spectra are broadened to 0.6 eV at half height.

A cross-section is for a whole electron, while D(E) counts only the part of each state that lies inside the atoms' spheres. So each cross-section is divided by the share of the free atom's orbital that lies inside the same sphere. That is rough where the share is small, as for a cation's empty outer shells.

Nothing bound by more than 34 eV is shown.

Polymorph S15 has the space group P1 and 60 atoms in its cell. Taken as metals: Zn2Au.

For reference, H2, Cs2ZnH4, Rb2ZnH4 and Zn2Au are relaxed in the same way and put through the same calculation. They made up the lowest mixture of competing phases at 0 K in the learned potential of the structure search. DFT may favour another mixture, so a sample that split could hold other phases, with other spectra.

The cross-sections are calculated for free atoms in their ground configurations, in the Hartree–Fock–Slater model, without relativity. For each electron of a shell l they are σ = (4π²αω/3)[l R(l − 1)² + (l + 1) R(l + 1)²]/(2l + 1), with R the radial dipole integral to the continuum. Each orbital is given the cross-section of the element's outermost shell of that kind. Where the filled s or p shell beneath is in the valence too, states within 6 eV of that deep band's peak are given the deep shell's cross-section instead. A d or f part with no such shell in the valence is mostly the neighbours' tails, and gets no weight.

| Shell | Level in the free atom (eV) | Barns per electron at 1.5 keV | Barns per electron at 6 keV | Radius set for the sphere (Å) | Share inside it |
| --- | --- | --- | --- | --- | --- |
| H 1s | -13.6 | 2.94 | 0.0263 | 0.6 | 0.396 |
| H 2p | -3.4 | 0.000827 | 0.00000186 | 0.6 | 0.00616 |
| Zn 4s | -8.4 | 408 | 22.3 | 1.22 | 0.432 |
| Zn 4p | -3.8 | 107 | 2.31 | 1.22 | 0.129 |
| Zn 3d | -17.1 | 1080 | 5.15 | 1.22 | 0.985 |
| Rb 5s | -4.0 | 94.8 | 5.84 | 1.45 | 0.0643 |
| Rb 4s | -35.6 | 1690 | 105 | 1.45 | 0.981 |
| Rb 5p | -2.5 | 39.7 | 1.16 | 1.45 | 0.0171 |
| Rb 4p | -20.1 | 1380 | 40.5 | 1.45 | 0.94 |
| Cs 6s | -3.6 | 82.7 | 5.76 | 1.45 | 0.0378 |
| Cs 5s | -28.9 | 1290 | 89.7 | 1.45 | 0.938 |
| Cs 6p | -2.4 | 39.5 | 1.93 | 1.45 | 0.0165 |
| Cs 5p | -17.1 | 1140 | 55.5 | 1.45 | 0.856 |
| Au 6s | -6.5 | 273 | 21.2 | 1.36 | 0.304 |
| Au 6p | -3.3 | 84.4 | 5.98 | 1.36 | 0.0732 |
| Au 5d | -12.6 | 2590 | 94.9 | 1.36 | 0.938 |
| Cs 5d | -2.4 | 231 | 3.8 | 1.45 | 0.261 |
| Rb 4d | -1.8 | 39.5 | 0.28 | 1.45 | 0.128 |

### CsRbZn3AuH9, polymorph S15

In r²SCAN, on a 4×4×2 mesh, the highest filled level is at 2.1408 eV. The settings and the last cycles are below, and then, as a sample of VASP's projections, those of the highest filled band at the first k-point. The atoms are 36 H, 12 Zn, 4 Rb, 4 Cs, 4 Au, in that order.

```
ENCUT = 500
ISMEAR = 0
SIGMA = 0.03
METAGGA = R2SCAN
LORBIT = 1
RWIGS = 0.6 1.22 1.45 1.45 1.36

       N       E                     dE             d eps       ncg     rms          rms(c)
DAV:  14    -0.610713218754E+03    0.20247E-03   -0.52205E-04 10792   0.356E-01    0.318E-01
DAV:  15    -0.610713194711E+03    0.24043E-04   -0.22567E-04  8544   0.977E-02
   1 F= -.61071319E+03 E0= -.61071319E+03  d E =-.703008E-57

band   164 # energy    0.67282060 # occ.  2.00000000
ion      s     py     pz     px    dxy    dyz    dz2    dxz  x2-y2  fy3x2   fxyz   fyz2    fz3   fxz2   fzx2    fx3    tot
    1  0.000  0.000  0.000  0.000  0.000  0.000  0.000  0.000  0.000  0.000  0.000  0.000  0.000  0.000  0.000  0.000  0.000
    2  0.000  0.000  0.000  0.000  0.000  0.000  0.000  0.000  0.000  0.000  0.000  0.000  0.000  0.000  0.000  0.000  0.000
    3  0.000  0.000  0.000  0.000  0.000  0.000  0.000  0.000  0.000  0.000  0.000  0.000  0.000  0.000  0.000  0.000  0.000
    4  0.000  0.000  0.000  0.000  0.000  0.000  0.000  0.000  0.000  0.000  0.000  0.000  0.000  0.000  0.000  0.000  0.000
    5  0.000  0.000  0.000  0.000  0.000  0.000  0.000  0.000  0.000  0.000  0.000  0.000  0.000  0.000  0.000  0.000  0.000
    6  0.000  0.000  0.000  0.000  0.000  0.000  0.000  0.000  0.000  0.000  0.000  0.000  0.000  0.000  0.000  0.000  0.000
    7  0.010  0.000  0.000  0.000  0.000  0.000  0.000  0.000  0.000  0.000  0.000  0.000  0.000  0.000  0.000  0.000  0.010
    8  0.008  0.000  0.000  0.000  0.000  0.000  0.000  0.000  0.000  0.000  0.000  0.000  0.000  0.000  0.000  0.000  0.008
    9  0.006  0.000  0.000  0.000  0.000  0.000  0.000  0.000  0.000  0.000  0.000  0.000  0.000  0.000  0.000  0.000  0.006
   10  0.000  0.000  0.000  0.000  0.000  0.000  0.000  0.000  0.000  0.000  0.000  0.000  0.000  0.000  0.000  0.000  0.000
   11  0.000  0.000  0.000  0.000  0.000  0.000  0.000  0.000  0.000  0.000  0.000  0.000  0.000  0.000  0.000  0.000  0.000
   12  0.000  0.000  0.000  0.000  0.000  0.000  0.000  0.000  0.000  0.000  0.000  0.000  0.000  0.000  0.000  0.000  0.000
   13  0.001  0.000  0.000  0.000  0.000  0.000  0.000  0.000  0.000  0.000  0.000  0.000  0.000  0.000  0.000  0.000  0.001
   14  0.001  0.000  0.000  0.000  0.000  0.000  0.000  0.000  0.000  0.000  0.000  0.000  0.000  0.000  0.000  0.000  0.001
   15  0.019  0.000  0.000  0.000  0.000  0.000  0.000  0.000  0.000  0.000  0.000  0.000  0.000  0.000  0.000  0.000  0.019
   16  0.000  0.000  0.000  0.000  0.000  0.000  0.000  0.000  0.000  0.000  0.000  0.000  0.000  0.000  0.000  0.000  0.000
   17  0.000  0.000  0.000  0.000  0.000  0.000  0.000  0.000  0.000  0.000  0.000  0.000  0.000  0.000  0.000  0.000  0.000
   18  0.001  0.000  0.000  0.000  0.000  0.000  0.000  0.000  0.000  0.000  0.000  0.000  0.000  0.000  0.000  0.000  0.001
   19  0.000  0.000  0.000  0.000  0.000  0.000  0.000  0.000  0.000  0.000  0.000  0.000  0.000  0.000  0.000  0.000  0.000
   20  0.000  0.000  0.000  0.000  0.000  0.000  0.000  0.000  0.000  0.000  0.000  0.000  0.000  0.000  0.000  0.000  0.000
   21  0.000  0.000  0.000  0.000  0.000  0.000  0.000  0.000  0.000  0.000  0.000  0.000  0.000  0.000  0.000  0.000  0.000
   22  0.000  0.000  0.000  0.000  0.000  0.000  0.000  0.000  0.000  0.000  0.000  0.000  0.000  0.000  0.000  0.000  0.000
   23  0.000  0.000  0.000  0.000  0.000  0.000  0.000  0.000  0.000  0.000  0.000  0.000  0.000  0.000  0.000  0.000  0.000
   24  0.000  0.000  0.000  0.000  0.000  0.000  0.000  0.000  0.000  0.000  0.000  0.000  0.000  0.000  0.000  0.000  0.000
   25  0.001  0.000  0.000  0.000  0.000  0.000  0.000  0.000  0.000  0.000  0.000  0.000  0.000  0.000  0.000  0.000  0.001
   26  0.000  0.000  0.000  0.000  0.000  0.000  0.000  0.000  0.000  0.000  0.000  0.000  0.000  0.000  0.000  0.000  0.000
   27  0.000  0.000  0.000  0.000  0.000  0.000  0.000  0.000  0.000  0.000  0.000  0.000  0.000  0.000  0.000  0.000  0.000
   28  0.004  0.000  0.000  0.000  0.000  0.000  0.000  0.000  0.000  0.000  0.000  0.000  0.000  0.000  0.000  0.000  0.005
   29  0.012  0.000  0.000  0.000  0.000  0.000  0.000  0.000  0.000  0.000  0.000  0.000  0.000  0.000  0.000  0.000  0.012
   30  0.002  0.000  0.000  0.000  0.000  0.000  0.000  0.000  0.000  0.000  0.000  0.000  0.000  0.000  0.000  0.000  0.002
   31  0.000  0.000  0.000  0.000  0.000  0.000  0.000  0.000  0.000  0.000  0.000  0.000  0.000  0.000  0.000  0.000  0.000
   32  0.000  0.000  0.000  0.000  0.000  0.000  0.000  0.000  0.000  0.000  0.000  0.000  0.000  0.000  0.000  0.000  0.000
   33  0.001  0.000  0.000  0.000  0.000  0.000  0.000  0.000  0.000  0.000  0.000  0.000  0.000  0.000  0.000  0.000  0.001
   34  0.005  0.000  0.000  0.000  0.000  0.000  0.000  0.000  0.000  0.000  0.000  0.000  0.000  0.000  0.000  0.000  0.005
   35  0.001  0.000  0.000  0.000  0.000  0.000  0.000  0.000  0.000  0.000  0.000  0.000  0.000  0.000  0.000  0.000  0.001
   36  0.021  0.000  0.000  0.000  0.000  0.000  0.000  0.000  0.000  0.000  0.000  0.000  0.000  0.000  0.000  0.000  0.021
   37  0.003  0.000  0.020  0.003  0.000  0.000  0.001  0.002  0.000  0.000  0.000  0.000  0.000  0.000  0.000  0.000  0.029
   38  0.001  0.000  0.001  0.002  0.000  0.009  0.000  0.000  0.000  0.000  0.000  0.000  0.000  0.000  0.000  0.000  0.013
   39  0.018  0.004  0.031  0.011  0.000  0.000  0.002  0.001  0.002  0.000  0.000  0.000  0.000  0.000  0.000  0.000  0.069
   40  0.000  0.000  0.000  0.000  0.000  0.000  0.000  0.000  0.000  0.000  0.000  0.000  0.000  0.000  0.000  0.000  0.001
   41  0.001  0.000  0.001  0.001  0.000  0.000  0.000  0.000  0.000  0.000  0.000  0.000  0.000  0.000  0.000  0.000  0.003
   42  0.000  0.000  0.000  0.000  0.000  0.000  0.000  0.000  0.000  0.000  0.000  0.000  0.000  0.000  0.000  0.000  0.001
   43  0.000  0.000  0.001  0.000  0.000  0.000  0.000  0.000  0.000  0.000  0.000  0.000  0.000  0.000  0.000  0.000  0.001
   44  0.000  0.000  0.000  0.000  0.000  0.000  0.000  0.000  0.000  0.000  0.000  0.000  0.000  0.000  0.000  0.000  0.001
   45  0.000  0.000  0.001  0.001  0.000  0.000  0.000  0.000  0.000  0.000  0.000  0.000  0.000  0.000  0.000  0.000  0.003
   46  0.002  0.001  0.015  0.000  0.000  0.000  0.002  0.001  0.000  0.000  0.000  0.000  0.000  0.000  0.000  0.000  0.020
   47  0.021  0.002  0.032  0.013  0.000  0.000  0.001  0.001  0.003  0.000  0.000  0.000  0.000  0.000  0.000  0.000  0.073
   48  0.000  0.000  0.000  0.001  0.001  0.008  0.001  0.000  0.000  0.000  0.000  0.000  0.000  0.000  0.000  0.000  0.012
   49  0.000  0.000  0.000  0.000  0.000  0.000  0.000  0.000  0.000  0.000  0.000  0.000  0.000  0.000  0.000  0.000  0.000
   50  0.000  0.001  0.000  0.000  0.000  0.001  0.000  0.000  0.000  0.000  0.000  0.000  0.000  0.000  0.000  0.000  0.003
   51  0.000  0.000  0.000  0.000  0.000  0.000  0.000  0.000  0.000  0.000  0.000  0.000  0.000  0.000  0.000  0.000  0.000
   52  0.000  0.001  0.000  0.000  0.000  0.000  0.000  0.000  0.000  0.000  0.000  0.000  0.000  0.000  0.000  0.000  0.001
   53  0.000  0.000  0.000  0.000  0.000  0.000  0.000  0.000  0.000  0.000  0.000  0.000  0.000  0.000  0.000  0.000  0.002
   54  0.000  0.002  0.000  0.000  0.000  0.000  0.000  0.000  0.000  0.000  0.000  0.000  0.000  0.000  0.000  0.000  0.002
   55  0.000  0.000  0.000  0.000  0.001  0.000  0.000  0.000  0.000  0.000  0.000  0.000  0.000  0.000  0.000  0.000  0.002
   56  0.000  0.002  0.001  0.000  0.000  0.001  0.000  0.000  0.000  0.000  0.000  0.000  0.000  0.000  0.000  0.000  0.004
   57  0.000  0.001  0.000  0.000  0.000  0.000  0.000  0.000  0.000  0.000  0.000  0.000  0.000  0.000  0.000  0.000  0.002
   58  0.000  0.001  0.000  0.000  0.000  0.000  0.000  0.000  0.000  0.000  0.000  0.000  0.000  0.000  0.000  0.000  0.002
   59  0.002  0.036  0.001  0.000  0.001  0.000  0.001  0.002  0.002  0.000  0.000  0.000  0.000  0.000  0.000  0.000  0.045
   60  0.005  0.031  0.006  0.000  0.000  0.001  0.000  0.003  0.002  0.000  0.000  0.000  0.000  0.000  0.000  0.000  0.048
tot    0.146  0.082  0.111  0.033  0.004  0.021  0.008  0.011  0.010  0.001  0.001  0.001  0.000  0.000  0.000  0.000  0.431
```

In LAK, on a 4×4×2 mesh, the highest filled level is at 2.3947 eV. The settings and the last cycles are below, and then, as a sample of VASP's projections, those of the highest filled band at the first k-point. The atoms are 36 H, 12 Zn, 4 Rb, 4 Cs, 4 Au, in that order.

```
ENCUT = 500
ISMEAR = 0
SIGMA = 0.03
METAGGA = LAK
LORBIT = 1
RWIGS = 0.6 1.22 1.45 1.45 1.36

       N       E                     dE             d eps       ncg     rms          rms(c)
DAV:  12     0.475842615203E+03    0.46720E-04   -0.99117E-04 12328   0.262E-01    0.148E-01
DAV:  13     0.475842631187E+03    0.15984E-04   -0.14300E-04  7376   0.922E-02
   1 F= 0.47584263E+03 E0= 0.47584263E+03  d E =-.760234E-12

band   164 # energy    0.84744429 # occ.  2.00000000
ion      s     py     pz     px    dxy    dyz    dz2    dxz  x2-y2  fy3x2   fxyz   fyz2    fz3   fxz2   fzx2    fx3    tot
    1  0.000  0.000  0.000  0.000  0.000  0.000  0.000  0.000  0.000  0.000  0.000  0.000  0.000  0.000  0.000  0.000  0.000
    2  0.000  0.000  0.000  0.000  0.000  0.000  0.000  0.000  0.000  0.000  0.000  0.000  0.000  0.000  0.000  0.000  0.000
    3  0.000  0.000  0.000  0.000  0.000  0.000  0.000  0.000  0.000  0.000  0.000  0.000  0.000  0.000  0.000  0.000  0.000
    4  0.000  0.000  0.000  0.000  0.000  0.000  0.000  0.000  0.000  0.000  0.000  0.000  0.000  0.000  0.000  0.000  0.000
    5  0.000  0.000  0.000  0.000  0.000  0.000  0.000  0.000  0.000  0.000  0.000  0.000  0.000  0.000  0.000  0.000  0.000
    6  0.000  0.000  0.000  0.000  0.000  0.000  0.000  0.000  0.000  0.000  0.000  0.000  0.000  0.000  0.000  0.000  0.000
    7  0.009  0.000  0.000  0.000  0.000  0.000  0.000  0.000  0.000  0.000  0.000  0.000  0.000  0.000  0.000  0.000  0.009
    8  0.008  0.000  0.000  0.000  0.000  0.000  0.000  0.000  0.000  0.000  0.000  0.000  0.000  0.000  0.000  0.000  0.008
    9  0.005  0.000  0.000  0.000  0.000  0.000  0.000  0.000  0.000  0.000  0.000  0.000  0.000  0.000  0.000  0.000  0.005
   10  0.000  0.000  0.000  0.000  0.000  0.000  0.000  0.000  0.000  0.000  0.000  0.000  0.000  0.000  0.000  0.000  0.000
   11  0.000  0.000  0.000  0.000  0.000  0.000  0.000  0.000  0.000  0.000  0.000  0.000  0.000  0.000  0.000  0.000  0.000
   12  0.000  0.000  0.000  0.000  0.000  0.000  0.000  0.000  0.000  0.000  0.000  0.000  0.000  0.000  0.000  0.000  0.000
   13  0.001  0.000  0.000  0.000  0.000  0.000  0.000  0.000  0.000  0.000  0.000  0.000  0.000  0.000  0.000  0.000  0.002
   14  0.001  0.000  0.000  0.000  0.000  0.000  0.000  0.000  0.000  0.000  0.000  0.000  0.000  0.000  0.000  0.000  0.001
   15  0.018  0.000  0.000  0.000  0.000  0.000  0.000  0.000  0.000  0.000  0.000  0.000  0.000  0.000  0.000  0.000  0.018
   16  0.000  0.000  0.000  0.000  0.000  0.000  0.000  0.000  0.000  0.000  0.000  0.000  0.000  0.000  0.000  0.000  0.000
   17  0.000  0.000  0.000  0.000  0.000  0.000  0.000  0.000  0.000  0.000  0.000  0.000  0.000  0.000  0.000  0.000  0.000
   18  0.001  0.000  0.000  0.000  0.000  0.000  0.000  0.000  0.000  0.000  0.000  0.000  0.000  0.000  0.000  0.000  0.001
   19  0.000  0.000  0.000  0.000  0.000  0.000  0.000  0.000  0.000  0.000  0.000  0.000  0.000  0.000  0.000  0.000  0.000
   20  0.000  0.000  0.000  0.000  0.000  0.000  0.000  0.000  0.000  0.000  0.000  0.000  0.000  0.000  0.000  0.000  0.000
   21  0.000  0.000  0.000  0.000  0.000  0.000  0.000  0.000  0.000  0.000  0.000  0.000  0.000  0.000  0.000  0.000  0.000
   22  0.000  0.000  0.000  0.000  0.000  0.000  0.000  0.000  0.000  0.000  0.000  0.000  0.000  0.000  0.000  0.000  0.000
   23  0.000  0.000  0.000  0.000  0.000  0.000  0.000  0.000  0.000  0.000  0.000  0.000  0.000  0.000  0.000  0.000  0.000
   24  0.000  0.000  0.000  0.000  0.000  0.000  0.000  0.000  0.000  0.000  0.000  0.000  0.000  0.000  0.000  0.000  0.000
   25  0.000  0.000  0.000  0.000  0.000  0.000  0.000  0.000  0.000  0.000  0.000  0.000  0.000  0.000  0.000  0.000  0.000
   26  0.000  0.000  0.000  0.000  0.000  0.000  0.000  0.000  0.000  0.000  0.000  0.000  0.000  0.000  0.000  0.000  0.000
   27  0.000  0.000  0.000  0.000  0.000  0.000  0.000  0.000  0.000  0.000  0.000  0.000  0.000  0.000  0.000  0.000  0.000
   28  0.005  0.000  0.000  0.000  0.000  0.000  0.000  0.000  0.000  0.000  0.000  0.000  0.000  0.000  0.000  0.000  0.005
   29  0.011  0.000  0.000  0.000  0.000  0.000  0.000  0.000  0.000  0.000  0.000  0.000  0.000  0.000  0.000  0.000  0.012
   30  0.002  0.000  0.000  0.000  0.000  0.000  0.000  0.000  0.000  0.000  0.000  0.000  0.000  0.000  0.000  0.000  0.002
   31  0.000  0.000  0.000  0.000  0.000  0.000  0.000  0.000  0.000  0.000  0.000  0.000  0.000  0.000  0.000  0.000  0.000
   32  0.000  0.000  0.000  0.000  0.000  0.000  0.000  0.000  0.000  0.000  0.000  0.000  0.000  0.000  0.000  0.000  0.000
   33  0.001  0.000  0.000  0.000  0.000  0.000  0.000  0.000  0.000  0.000  0.000  0.000  0.000  0.000  0.000  0.000  0.001
   34  0.005  0.000  0.000  0.000  0.000  0.000  0.000  0.000  0.000  0.000  0.000  0.000  0.000  0.000  0.000  0.000  0.005
   35  0.001  0.000  0.000  0.000  0.000  0.000  0.000  0.000  0.000  0.000  0.000  0.000  0.000  0.000  0.000  0.000  0.001
   36  0.019  0.000  0.000  0.000  0.000  0.000  0.000  0.000  0.000  0.000  0.000  0.000  0.000  0.000  0.000  0.000  0.019
   37  0.003  0.000  0.020  0.003  0.000  0.000  0.001  0.002  0.000  0.000  0.000  0.000  0.000  0.000  0.000  0.000  0.029
   38  0.001  0.000  0.000  0.002  0.000  0.009  0.000  0.000  0.000  0.000  0.000  0.000  0.000  0.000  0.000  0.000  0.014
   39  0.020  0.004  0.030  0.011  0.000  0.000  0.002  0.001  0.002  0.000  0.000  0.000  0.000  0.000  0.000  0.000  0.070
   40  0.000  0.000  0.000  0.000  0.000  0.000  0.000  0.000  0.000  0.000  0.000  0.000  0.000  0.000  0.000  0.000  0.001
   41  0.001  0.000  0.001  0.001  0.000  0.000  0.000  0.000  0.000  0.000  0.000  0.000  0.000  0.000  0.000  0.000  0.002
   42  0.000  0.000  0.000  0.000  0.000  0.000  0.000  0.000  0.000  0.000  0.000  0.000  0.000  0.000  0.000  0.000  0.000
   43  0.000  0.000  0.001  0.000  0.000  0.000  0.000  0.000  0.000  0.000  0.000  0.000  0.000  0.000  0.000  0.000  0.001
   44  0.000  0.000  0.000  0.000  0.000  0.000  0.000  0.000  0.000  0.000  0.000  0.000  0.000  0.000  0.000  0.000  0.000
   45  0.000  0.000  0.001  0.000  0.000  0.000  0.000  0.000  0.000  0.000  0.000  0.000  0.000  0.000  0.000  0.000  0.002
   46  0.002  0.001  0.016  0.001  0.000  0.000  0.002  0.001  0.000  0.000  0.000  0.000  0.000  0.000  0.000  0.000  0.022
   47  0.022  0.002  0.031  0.012  0.000  0.000  0.001  0.001  0.003  0.000  0.000  0.000  0.000  0.000  0.000  0.000  0.073
   48  0.000  0.000  0.000  0.001  0.000  0.008  0.001  0.000  0.000  0.000  0.000  0.000  0.000  0.000  0.000  0.000  0.012
   49  0.000  0.000  0.000  0.000  0.000  0.000  0.000  0.000  0.000  0.000  0.000  0.000  0.000  0.000  0.000  0.000  0.000
   50  0.000  0.001  0.000  0.000  0.000  0.001  0.000  0.000  0.000  0.000  0.000  0.000  0.000  0.000  0.000  0.000  0.003
   51  0.000  0.000  0.000  0.000  0.000  0.000  0.000  0.000  0.000  0.000  0.000  0.000  0.000  0.000  0.000  0.000  0.000
   52  0.000  0.001  0.000  0.000  0.000  0.000  0.000  0.000  0.000  0.000  0.000  0.000  0.000  0.000  0.000  0.000  0.001
   53  0.000  0.000  0.000  0.000  0.000  0.000  0.000  0.000  0.000  0.000  0.000  0.000  0.000  0.000  0.000  0.000  0.002
   54  0.000  0.001  0.000  0.000  0.000  0.000  0.000  0.000  0.000  0.000  0.000  0.000  0.000  0.000  0.000  0.000  0.002
   55  0.000  0.000  0.000  0.000  0.001  0.000  0.000  0.000  0.000  0.000  0.000  0.000  0.000  0.000  0.000  0.000  0.002
   56  0.000  0.002  0.001  0.000  0.000  0.000  0.000  0.000  0.000  0.000  0.000  0.000  0.000  0.000  0.000  0.000  0.004
   57  0.000  0.001  0.000  0.000  0.000  0.000  0.000  0.000  0.000  0.000  0.000  0.000  0.000  0.000  0.000  0.000  0.001
   58  0.000  0.001  0.000  0.000  0.000  0.000  0.000  0.000  0.000  0.000  0.000  0.000  0.000  0.000  0.000  0.000  0.001
   59  0.002  0.038  0.002  0.000  0.001  0.000  0.001  0.002  0.002  0.000  0.000  0.000  0.000  0.000  0.000  0.000  0.048
   60  0.005  0.033  0.006  0.000  0.000  0.001  0.000  0.002  0.002  0.000  0.000  0.000  0.000  0.000  0.000  0.000  0.051
tot    0.145  0.085  0.110  0.031  0.004  0.022  0.009  0.011  0.010  0.001  0.001  0.001  0.000  0.000  0.000  0.000  0.432
```

The filled states of r²SCAN, per eV and atom, summed from VASP's projections with a Gaussian of standard deviation 0.15 eV, and the two spectra in barns per eV and atom, are below. Rows with next to no filled states are left out.

| Binding energy (eV) | H s | H p | Zn s | Zn p | Zn d | Rb s | Rb p | Cs s | Cs p | Au s | Au p | Au d | At 1.5 keV | At 6 keV |
| --- | --- | --- | --- | --- | --- | --- | --- | --- | --- | --- | --- | --- | --- | --- |
| -0.2 | 0.000 | 0.000 | 0.000 | 0.001 | 0.000 | 0.000 | 0.000 | 0.000 | 0.000 | 0.000 | 0.001 | 0.000 | 5.24 | 0.237 |
| 0.0 | 0.001 | 0.000 | 0.002 | 0.005 | 0.001 | 0.000 | 0.000 | 0.000 | 0.000 | 0.000 | 0.004 | 0.000 | 9.18 | 0.415 |
| 0.2 | 0.000 | 0.000 | 0.001 | 0.005 | 0.001 | 0.000 | 0.000 | 0.000 | 0.000 | 0.000 | 0.004 | 0.000 | 9.65 | 0.433 |
| 0.4 | 0.000 | 0.000 | 0.000 | 0.001 | 0.000 | 0.000 | 0.000 | 0.000 | 0.000 | 0.000 | 0.001 | 0.000 | 9.44 | 0.409 |
| 0.6 | 0.001 | 0.000 | 0.001 | 0.003 | 0.001 | 0.000 | 0.000 | 0.000 | 0.000 | 0.000 | 0.002 | 0.001 | 15.1 | 0.631 |
| 0.8 | 0.005 | 0.000 | 0.004 | 0.011 | 0.003 | 0.000 | 0.000 | 0.000 | 0.000 | 0.002 | 0.007 | 0.003 | 22.2 | 0.919 |
| 1.0 | 0.003 | 0.000 | 0.003 | 0.007 | 0.002 | 0.000 | 0.000 | 0.000 | 0.000 | 0.001 | 0.005 | 0.002 | 20.9 | 0.859 |
| 1.2 | 0.001 | 0.000 | 0.001 | 0.002 | 0.001 | 0.000 | 0.000 | 0.000 | 0.000 | 0.000 | 0.001 | 0.000 | 18 | 0.713 |
| 1.4 | 0.005 | 0.000 | 0.002 | 0.006 | 0.002 | 0.000 | 0.000 | 0.000 | 0.000 | 0.001 | 0.003 | 0.001 | 28.7 | 1.08 |
| 1.6 | 0.014 | 0.000 | 0.003 | 0.014 | 0.007 | 0.000 | 0.000 | 0.000 | 0.001 | 0.002 | 0.008 | 0.007 | 53.2 | 1.94 |
| 1.8 | 0.023 | 0.000 | 0.003 | 0.020 | 0.011 | 0.000 | 0.000 | 0.000 | 0.001 | 0.004 | 0.010 | 0.014 | 75.8 | 2.73 |
| 2.0 | 0.022 | 0.000 | 0.002 | 0.019 | 0.010 | 0.000 | 0.000 | 0.000 | 0.001 | 0.003 | 0.008 | 0.015 | 86.2 | 3.04 |
| 2.2 | 0.024 | 0.000 | 0.002 | 0.020 | 0.010 | 0.000 | 0.001 | 0.000 | 0.001 | 0.003 | 0.008 | 0.017 | 89.9 | 3.05 |
| 2.4 | 0.026 | 0.000 | 0.002 | 0.015 | 0.013 | 0.000 | 0.000 | 0.000 | 0.001 | 0.002 | 0.004 | 0.014 | 102 | 3.17 |
| 2.6 | 0.057 | 0.000 | 0.002 | 0.025 | 0.028 | 0.000 | 0.001 | 0.000 | 0.002 | 0.003 | 0.001 | 0.021 | 135 | 3.88 |
| 2.8 | 0.095 | 0.000 | 0.003 | 0.042 | 0.046 | 0.000 | 0.002 | 0.000 | 0.004 | 0.003 | 0.001 | 0.034 | 170 | 4.8 |
| 3.0 | 0.083 | 0.000 | 0.002 | 0.038 | 0.042 | 0.000 | 0.002 | 0.000 | 0.003 | 0.004 | 0.001 | 0.033 | 179 | 5.23 |
| 3.2 | 0.041 | 0.000 | 0.001 | 0.023 | 0.024 | 0.000 | 0.001 | 0.000 | 0.002 | 0.013 | 0.001 | 0.034 | 167 | 5.34 |
| 3.4 | 0.022 | 0.000 | 0.002 | 0.015 | 0.016 | 0.000 | 0.001 | 0.000 | 0.001 | 0.015 | 0.001 | 0.035 | 165 | 5.67 |
| 3.6 | 0.020 | 0.000 | 0.006 | 0.010 | 0.014 | 0.000 | 0.001 | 0.000 | 0.001 | 0.007 | 0.001 | 0.039 | 206 | 7.26 |
| 3.8 | 0.033 | 0.000 | 0.012 | 0.014 | 0.026 | 0.000 | 0.001 | 0.000 | 0.002 | 0.008 | 0.001 | 0.083 | 316 | 11.2 |
| 4.0 | 0.033 | 0.000 | 0.013 | 0.013 | 0.029 | 0.000 | 0.001 | 0.000 | 0.003 | 0.007 | 0.001 | 0.138 | 487 | 17.3 |
| 4.2 | 0.020 | 0.000 | 0.009 | 0.009 | 0.023 | 0.000 | 0.001 | 0.000 | 0.003 | 0.007 | 0.001 | 0.234 | 690 | 24.8 |
| 4.4 | 0.015 | 0.000 | 0.006 | 0.009 | 0.023 | 0.000 | 0.001 | 0.000 | 0.003 | 0.010 | 0.001 | 0.327 | 848 | 30.5 |
| 4.6 | 0.015 | 0.000 | 0.006 | 0.011 | 0.028 | 0.000 | 0.001 | 0.000 | 0.002 | 0.006 | 0.001 | 0.311 | 895 | 32.1 |
| 4.8 | 0.018 | 0.000 | 0.010 | 0.012 | 0.033 | 0.000 | 0.001 | 0.000 | 0.002 | 0.002 | 0.001 | 0.297 | 860 | 30.6 |
| 5.0 | 0.023 | 0.000 | 0.015 | 0.012 | 0.037 | 0.000 | 0.001 | 0.000 | 0.002 | 0.002 | 0.002 | 0.269 | 765 | 27 |
| 5.2 | 0.024 | 0.000 | 0.020 | 0.010 | 0.040 | 0.000 | 0.001 | 0.000 | 0.002 | 0.002 | 0.002 | 0.195 | 610 | 21.4 |
| 5.4 | 0.017 | 0.000 | 0.016 | 0.007 | 0.032 | 0.000 | 0.001 | 0.000 | 0.001 | 0.002 | 0.001 | 0.123 | 439 | 15.2 |
| 5.6 | 0.011 | 0.000 | 0.013 | 0.004 | 0.029 | 0.000 | 0.000 | 0.000 | 0.001 | 0.002 | 0.001 | 0.075 | 314 | 10.6 |
| 5.8 | 0.010 | 0.000 | 0.012 | 0.004 | 0.041 | 0.000 | 0.000 | 0.000 | 0.001 | 0.002 | 0.001 | 0.066 | 252 | 8.1 |
| 6.0 | 0.009 | 0.000 | 0.012 | 0.003 | 0.045 | 0.000 | 0.000 | 0.000 | 0.001 | 0.002 | 0.001 | 0.057 | 219 | 6.6 |
| 6.2 | 0.013 | 0.000 | 0.016 | 0.003 | 0.059 | 0.000 | 0.000 | 0.000 | 0.001 | 0.001 | 0.002 | 0.032 | 201 | 5.35 |
| 6.4 | 0.015 | 0.000 | 0.017 | 0.003 | 0.086 | 0.000 | 0.001 | 0.000 | 0.002 | 0.002 | 0.002 | 0.026 | 221 | 4.55 |
| 6.6 | 0.013 | 0.000 | 0.013 | 0.003 | 0.151 | 0.000 | 0.000 | 0.000 | 0.002 | 0.003 | 0.002 | 0.018 | 323 | 4.38 |
| 6.8 | 0.011 | 0.000 | 0.014 | 0.002 | 0.348 | 0.000 | 0.001 | 0.000 | 0.002 | 0.002 | 0.002 | 0.011 | 585 | 5.29 |
| 7.0 | 0.011 | 0.000 | 0.018 | 0.001 | 0.867 | 0.000 | 0.001 | 0.000 | 0.003 | 0.002 | 0.002 | 0.011 | 1010 | 7.55 |
| 7.2 | 0.015 | 0.001 | 0.022 | 0.001 | 1.396 | 0.000 | 0.001 | 0.000 | 0.004 | 0.002 | 0.003 | 0.022 | 1430 | 10.2 |
| 7.4 | 0.025 | 0.001 | 0.014 | 0.002 | 1.498 | 0.000 | 0.001 | 0.000 | 0.004 | 0.002 | 0.003 | 0.032 | 1640 | 11.9 |
| 7.6 | 0.061 | 0.002 | 0.012 | 0.004 | 1.459 | 0.000 | 0.001 | 0.000 | 0.006 | 0.003 | 0.003 | 0.035 | 1620 | 12.1 |
| 7.8 | 0.112 | 0.004 | 0.015 | 0.005 | 1.269 | 0.000 | 0.002 | 0.000 | 0.009 | 0.004 | 0.002 | 0.034 | 1380 | 11 |
| 8.0 | 0.127 | 0.004 | 0.014 | 0.004 | 0.770 | 0.000 | 0.002 | 0.000 | 0.010 | 0.003 | 0.001 | 0.019 | 1040 | 9.09 |
| 8.2 | 0.151 | 0.005 | 0.020 | 0.008 | 0.514 | 0.000 | 0.002 | 0.000 | 0.017 | 0.005 | 0.000 | 0.017 | 743 | 8.03 |
| 8.4 | 0.121 | 0.004 | 0.026 | 0.009 | 0.398 | 0.000 | 0.002 | 0.000 | 0.021 | 0.011 | 0.001 | 0.029 | 529 | 7.53 |
| 8.6 | 0.076 | 0.002 | 0.022 | 0.005 | 0.138 | 0.000 | 0.003 | 0.000 | 0.018 | 0.011 | 0.001 | 0.021 | 331 | 6.36 |
| 8.8 | 0.046 | 0.001 | 0.023 | 0.002 | 0.034 | 0.000 | 0.003 | 0.000 | 0.015 | 0.010 | 0.000 | 0.013 | 178 | 4.78 |
| 9.0 | 0.022 | 0.001 | 0.018 | 0.001 | 0.012 | 0.000 | 0.002 | 0.000 | 0.011 | 0.008 | 0.000 | 0.008 | 99.8 | 3.62 |
| 9.2 | 0.008 | 0.000 | 0.007 | 0.000 | 0.003 | 0.000 | 0.000 | 0.000 | 0.013 | 0.003 | 0.000 | 0.003 | 93.8 | 4.2 |
| 9.4 | 0.002 | 0.000 | 0.001 | 0.000 | 0.001 | 0.000 | 0.000 | 0.000 | 0.076 | 0.001 | 0.000 | 0.000 | 179 | 8.61 |
| 9.6 | 0.005 | 0.000 | 0.001 | 0.000 | 0.002 | 0.000 | 0.000 | 0.000 | 0.265 | 0.001 | 0.000 | 0.001 | 336 | 16.3 |
| 9.8 | 0.010 | 0.000 | 0.003 | 0.001 | 0.003 | 0.000 | 0.001 | 0.000 | 0.427 | 0.002 | 0.000 | 0.001 | 447 | 21.7 |
| 10.0 | 0.013 | 0.000 | 0.005 | 0.001 | 0.002 | 0.000 | 0.000 | 0.000 | 0.342 | 0.002 | 0.000 | 0.001 | 412 | 20 |
| 10.2 | 0.011 | 0.000 | 0.003 | 0.000 | 0.001 | 0.000 | 0.000 | 0.000 | 0.194 | 0.001 | 0.000 | 0.000 | 270 | 13.1 |
| 10.4 | 0.004 | 0.000 | 0.001 | 0.000 | 0.000 | 0.000 | 0.000 | 0.000 | 0.052 | 0.000 | 0.000 | 0.000 | 124 | 6.01 |
| 10.6 | 0.000 | 0.000 | 0.000 | 0.000 | 0.000 | 0.000 | 0.000 | 0.000 | 0.004 | 0.000 | 0.000 | 0.000 | 37.4 | 1.82 |
| 11.8 | 0.000 | 0.000 | 0.000 | 0.000 | 0.000 | 0.000 | 0.003 | 0.000 | 0.000 | 0.000 | 0.000 | 0.000 | 82.3 | 2.42 |
| 12.0 | 0.000 | 0.000 | 0.000 | 0.000 | 0.000 | 0.000 | 0.088 | 0.000 | 0.000 | 0.000 | 0.000 | 0.000 | 294 | 8.66 |
| 12.2 | 0.001 | 0.000 | 0.000 | 0.000 | 0.000 | 0.000 | 0.502 | 0.000 | 0.000 | 0.000 | 0.000 | 0.000 | 603 | 17.8 |
| 12.4 | 0.002 | 0.000 | 0.001 | 0.000 | 0.000 | 0.000 | 0.728 | 0.000 | 0.000 | 0.000 | 0.000 | 0.000 | 719 | 21.2 |
| 12.6 | 0.001 | 0.000 | 0.000 | 0.000 | 0.000 | 0.000 | 0.323 | 0.000 | 0.000 | 0.000 | 0.000 | 0.000 | 510 | 15 |
| 12.8 | 0.000 | 0.000 | 0.000 | 0.000 | 0.000 | 0.000 | 0.067 | 0.000 | 0.000 | 0.000 | 0.000 | 0.000 | 222 | 6.53 |
| 13.0 | 0.000 | 0.000 | 0.000 | 0.000 | 0.000 | 0.000 | 0.006 | 0.000 | 0.000 | 0.000 | 0.000 | 0.000 | 61.3 | 1.8 |
| 22.8 | 0.000 | 0.000 | 0.000 | 0.000 | 0.000 | 0.000 | 0.000 | 0.006 | 0.000 | 0.000 | 0.000 | 0.000 | 62.6 | 4.35 |
| 23.0 | 0.000 | 0.000 | 0.000 | 0.000 | 0.000 | 0.000 | 0.000 | 0.101 | 0.000 | 0.000 | 0.000 | 0.000 | 169 | 11.8 |
| 23.2 | 0.000 | 0.000 | 0.000 | 0.000 | 0.000 | 0.000 | 0.000 | 0.300 | 0.000 | 0.000 | 0.000 | 0.000 | 250 | 17.4 |
| 23.4 | 0.000 | 0.000 | 0.000 | 0.000 | 0.000 | 0.000 | 0.000 | 0.165 | 0.000 | 0.000 | 0.000 | 0.000 | 202 | 14 |
| 23.6 | 0.000 | 0.000 | 0.000 | 0.000 | 0.000 | 0.000 | 0.000 | 0.017 | 0.000 | 0.000 | 0.000 | 0.000 | 89 | 6.18 |
| 28.2 | 0.000 | 0.000 | 0.000 | 0.000 | 0.000 | 0.001 | 0.000 | 0.000 | 0.000 | 0.000 | 0.000 | 0.000 | 28.7 | 1.78 |
| 28.4 | 0.000 | 0.000 | 0.000 | 0.000 | 0.000 | 0.021 | 0.000 | 0.000 | 0.000 | 0.000 | 0.000 | 0.000 | 114 | 7.05 |
| 28.6 | 0.000 | 0.000 | 0.000 | 0.000 | 0.000 | 0.163 | 0.000 | 0.000 | 0.000 | 0.000 | 0.000 | 0.000 | 254 | 15.8 |
| 28.8 | 0.000 | 0.000 | 0.000 | 0.000 | 0.000 | 0.295 | 0.000 | 0.000 | 0.000 | 0.000 | 0.000 | 0.000 | 321 | 19.9 |
| 29.0 | 0.000 | 0.000 | 0.000 | 0.000 | 0.000 | 0.127 | 0.000 | 0.000 | 0.000 | 0.000 | 0.000 | 0.000 | 229 | 14.2 |
| 29.2 | 0.000 | 0.000 | 0.000 | 0.000 | 0.000 | 0.011 | 0.000 | 0.000 | 0.000 | 0.000 | 0.000 | 0.000 | 91.9 | 5.71 |

The peaks at 1.5 keV are below. A peak's place in LAK is the energy that has the same share of the electrons above it.

| Phase | Binding energy (eV) | In LAK (eV) | Height (b/eV per atom) | Made of |
| --- | --- | --- | --- | --- |
| S15 | 4.6 ± 0.1 | 4.7 | 895 | Au d 93% |
| S15 | 7.5 ± 0.1 | 7.6 | 1660 | Zn d 93% |
| S15 | 9.9 ± 0.2 | 10.1 | 448 | Cs p 98% |
| S15 | 12.4 ± 0.3 | 12.7 | 719 | Rb p 100% |
| S15 | 23.2 ± 0.2 | 23.4 | 250 | Cs s 100% |
| S15 | 28.8 ± 0.3 | 29.1 | 321 | Rb s 100% |

### H2, a competing phase

In r²SCAN, on a 8×8×6 mesh, the highest filled level is at -8.9601 eV. The settings and the last cycles are below, and then, as a sample of VASP's projections, those of the highest filled band at the first k-point. The atoms are 4 H, in that order.

```
ENCUT = 500
ISMEAR = 0
SIGMA = 0.03
METAGGA = R2SCAN
LORBIT = 1
RWIGS = 0.6

       N       E                     dE             d eps       ncg     rms          rms(c)
DAV:   4    -0.137840090848E+02   -0.27572E-05   -0.29098E-06  3260   0.130E-02    0.235E-03
DAV:   5    -0.137840093551E+02   -0.27034E-06   -0.75142E-07  2820   0.610E-03
   1 F= -.13784009E+02 E0= -.13784009E+02  d E =-.334257E-14

band     2 # energy   -8.98762578 # occ.  2.00000000
ion      s     py     pz     px    dxy    dyz    dz2    dxz  x2-y2    tot
    1  0.152  0.004  0.001  0.002  0.000  0.000  0.000  0.000  0.000  0.159
    2  0.152  0.004  0.001  0.002  0.000  0.000  0.000  0.000  0.000  0.159
    3  0.152  0.004  0.001  0.002  0.000  0.000  0.000  0.000  0.000  0.159
    4  0.152  0.004  0.001  0.002  0.000  0.000  0.000  0.000  0.000  0.159
tot    0.608  0.014  0.004  0.007  0.002  0.001  0.000  0.001  0.000  0.637
```

In LAK, on a 8×8×6 mesh, the highest filled level is at -9.0595 eV. The settings and the last cycles are below, and then, as a sample of VASP's projections, those of the highest filled band at the first k-point. The atoms are 4 H, in that order.

```
ENCUT = 500
ISMEAR = 0
SIGMA = 0.03
METAGGA = LAK
LORBIT = 1
RWIGS = 0.6

       N       E                     dE             d eps       ncg     rms          rms(c)
DAV:   4    -0.139239107896E+02    0.23894E-04   -0.19076E-05  2824   0.352E-02    0.591E-03
DAV:   5    -0.139239103032E+02    0.48641E-06   -0.65870E-06  2770   0.190E-02
   1 F= -.13923910E+02 E0= -.13923910E+02  d E =-.466943E-21

band     2 # energy   -9.08812729 # occ.  2.00000000
ion      s     py     pz     px    dxy    dyz    dz2    dxz  x2-y2    tot
    1  0.152  0.004  0.001  0.002  0.000  0.000  0.000  0.000  0.000  0.159
    2  0.152  0.004  0.001  0.002  0.000  0.000  0.000  0.000  0.000  0.159
    3  0.152  0.004  0.001  0.002  0.000  0.000  0.000  0.000  0.000  0.159
    4  0.152  0.004  0.001  0.002  0.000  0.000  0.000  0.000  0.000  0.159
tot    0.608  0.014  0.004  0.007  0.002  0.001  0.000  0.001  0.000  0.637
```

The filled states of r²SCAN, per eV and atom, summed from VASP's projections with a Gaussian of standard deviation 0.15 eV, and the two spectra in barns per eV and atom, are below. Rows with next to no filled states are left out.

| Binding energy (eV) | H s | H p | At 1.5 keV | At 6 keV |
| --- | --- | --- | --- | --- |
| -0.4 | 0.002 | 0.000 | 0.225 | 0.00202 |
| -0.2 | 0.042 | 0.002 | 0.901 | 0.00807 |
| 0.0 | 0.277 | 0.011 | 2.21 | 0.0198 |
| 0.2 | 0.586 | 0.023 | 3.5 | 0.0313 |
| 0.4 | 0.609 | 0.024 | 3.86 | 0.0346 |
| 0.6 | 0.448 | 0.017 | 3.24 | 0.029 |
| 0.8 | 0.274 | 0.010 | 2.31 | 0.0207 |
| 1.0 | 0.203 | 0.007 | 1.59 | 0.0142 |
| 1.2 | 0.136 | 0.005 | 1.12 | 0.01 |
| 1.4 | 0.106 | 0.004 | 0.807 | 0.00723 |
| 1.6 | 0.076 | 0.003 | 0.569 | 0.00509 |
| 1.8 | 0.046 | 0.002 | 0.356 | 0.00319 |
| 2.0 | 0.019 | 0.001 | 0.179 | 0.0016 |
| 2.2 | 0.003 | 0.000 | 0.0647 | 0.00058 |

The peaks at 1.5 keV are below. A peak's place in LAK is the energy that has the same share of the electrons above it.

| Phase | Binding energy (eV) | In LAK (eV) | Height (b/eV per atom) | Made of |
| --- | --- | --- | --- | --- |
| H2 | 0.4 ± <0.1 | 0.4 | 3.86 | H s 100% |

### Cs2ZnH4, a competing phase

In r²SCAN, on a 5×3×3 mesh, the highest filled level is at 0.2779 eV. The settings and the last cycles are below, and then, as a sample of VASP's projections, those of the highest filled band at the first k-point. The atoms are 16 H, 4 Zn, 8 Cs, in that order.

```
ENCUT = 500
ISMEAR = 0
SIGMA = 0.03
METAGGA = R2SCAN
LORBIT = 1
RWIGS = 0.6 1.22 1.45

       N       E                     dE             d eps       ncg     rms          rms(c)
DAV:   7    -0.313964591565E+03   -0.28515E-04   -0.61182E-05  2136   0.143E-01    0.166E-02
DAV:   8    -0.313964584105E+03    0.74598E-05   -0.20829E-05  1632   0.665E-02
   1 F= -.31396458E+03 E0= -.31396458E+03  d E =-.191522E-18

band    68 # energy    0.27790091 # occ.  2.00000000
ion      s     py     pz     px    dxy    dyz    dz2    dxz  x2-y2  fy3x2   fxyz   fyz2    fz3   fxz2   fzx2    fx3    tot
    1  0.031  0.000  0.000  0.000  0.000  0.000  0.000  0.000  0.000  0.000  0.000  0.000  0.000  0.000  0.000  0.000  0.031
    2  0.031  0.000  0.000  0.000  0.000  0.000  0.000  0.000  0.000  0.000  0.000  0.000  0.000  0.000  0.000  0.000  0.031
    3  0.031  0.000  0.000  0.000  0.000  0.000  0.000  0.000  0.000  0.000  0.000  0.000  0.000  0.000  0.000  0.000  0.031
    4  0.031  0.000  0.000  0.000  0.000  0.000  0.000  0.000  0.000  0.000  0.000  0.000  0.000  0.000  0.000  0.000  0.031
    5  0.031  0.000  0.000  0.000  0.000  0.000  0.000  0.000  0.000  0.000  0.000  0.000  0.000  0.000  0.000  0.000  0.031
    6  0.031  0.000  0.000  0.000  0.000  0.000  0.000  0.000  0.000  0.000  0.000  0.000  0.000  0.000  0.000  0.000  0.031
    7  0.031  0.000  0.000  0.000  0.000  0.000  0.000  0.000  0.000  0.000  0.000  0.000  0.000  0.000  0.000  0.000  0.031
    8  0.031  0.000  0.000  0.000  0.000  0.000  0.000  0.000  0.000  0.000  0.000  0.000  0.000  0.000  0.000  0.000  0.031
    9  0.000  0.000  0.000  0.000  0.000  0.000  0.000  0.000  0.000  0.000  0.000  0.000  0.000  0.000  0.000  0.000  0.000
   10  0.000  0.000  0.000  0.000  0.000  0.000  0.000  0.000  0.000  0.000  0.000  0.000  0.000  0.000  0.000  0.000  0.000
   11  0.000  0.000  0.000  0.000  0.000  0.000  0.000  0.000  0.000  0.000  0.000  0.000  0.000  0.000  0.000  0.000  0.000
   12  0.000  0.000  0.000  0.000  0.000  0.000  0.000  0.000  0.000  0.000  0.000  0.000  0.000  0.000  0.000  0.000  0.000
   13  0.000  0.000  0.000  0.000  0.000  0.000  0.000  0.000  0.000  0.000  0.000  0.000  0.000  0.000  0.000  0.000  0.000
   14  0.000  0.000  0.000  0.000  0.000  0.000  0.000  0.000  0.000  0.000  0.000  0.000  0.000  0.000  0.000  0.000  0.000
   15  0.000  0.000  0.000  0.000  0.000  0.000  0.000  0.000  0.000  0.000  0.000  0.000  0.000  0.000  0.000  0.000  0.000
   16  0.000  0.000  0.000  0.000  0.000  0.000  0.000  0.000  0.000  0.000  0.000  0.000  0.000  0.000  0.000  0.000  0.000
   17  0.000  0.022  0.000  0.000  0.008  0.011  0.000  0.000  0.000  0.000  0.000  0.000  0.000  0.000  0.000  0.000  0.042
   18  0.000  0.022  0.000  0.000  0.008  0.011  0.000  0.000  0.000  0.000  0.000  0.000  0.000  0.000  0.000  0.000  0.042
   19  0.000  0.022  0.000  0.000  0.008  0.011  0.000  0.000  0.000  0.000  0.000  0.000  0.000  0.000  0.000  0.000  0.042
   20  0.000  0.022  0.000  0.000  0.008  0.011  0.000  0.000  0.000  0.000  0.000  0.000  0.000  0.000  0.000  0.000  0.042
   21  0.000  0.006  0.000  0.000  0.000  0.000  0.000  0.000  0.000  0.000  0.000  0.000  0.000  0.000  0.000  0.000  0.007
   22  0.000  0.006  0.000  0.000  0.000  0.000  0.000  0.000  0.000  0.000  0.000  0.000  0.000  0.000  0.000  0.000  0.007
   23  0.000  0.006  0.000  0.000  0.000  0.000  0.000  0.000  0.000  0.000  0.000  0.000  0.000  0.000  0.000  0.000  0.007
   24  0.000  0.006  0.000  0.000  0.000  0.000  0.000  0.000  0.000  0.000  0.000  0.000  0.000  0.000  0.000  0.000  0.007
   25  0.000  0.007  0.000  0.000  0.000  0.000  0.000  0.000  0.000  0.000  0.000  0.000  0.000  0.000  0.000  0.000  0.007
   26  0.000  0.007  0.000  0.000  0.000  0.000  0.000  0.000  0.000  0.000  0.000  0.000  0.000  0.000  0.000  0.000  0.007
   27  0.000  0.007  0.000  0.000  0.000  0.000  0.000  0.000  0.000  0.000  0.000  0.000  0.000  0.000  0.000  0.000  0.007
   28  0.000  0.007  0.000  0.000  0.000  0.000  0.000  0.000  0.000  0.000  0.000  0.000  0.000  0.000  0.000  0.000  0.007
tot    0.247  0.144  0.000  0.000  0.033  0.047  0.000  0.000  0.000  0.001  0.002  0.000  0.000  0.000  0.000  0.000  0.473
```

In LAK, on a 5×3×3 mesh, the highest filled level is at 0.3635 eV. The settings and the last cycles are below, and then, as a sample of VASP's projections, those of the highest filled band at the first k-point. The atoms are 16 H, 4 Zn, 8 Cs, in that order.

```
ENCUT = 500
ISMEAR = 0
SIGMA = 0.03
METAGGA = LAK
LORBIT = 1
RWIGS = 0.6 1.22 1.45

       N       E                     dE             d eps       ncg     rms          rms(c)
DAV:   6     0.272623910084E+03   -0.36022E-04   -0.22868E-03  3976   0.318E-01    0.546E-02
DAV:   7     0.272623930338E+03    0.20255E-04   -0.74681E-05  2312   0.121E-01
   1 F= 0.27262393E+03 E0= 0.27262393E+03  d E =-.367190E-21

band    68 # energy    0.36350039 # occ.  2.00000000
ion      s     py     pz     px    dxy    dyz    dz2    dxz  x2-y2  fy3x2   fxyz   fyz2    fz3   fxz2   fzx2    fx3    tot
    1  0.031  0.000  0.000  0.000  0.000  0.000  0.000  0.000  0.000  0.000  0.000  0.000  0.000  0.000  0.000  0.000  0.031
    2  0.031  0.000  0.000  0.000  0.000  0.000  0.000  0.000  0.000  0.000  0.000  0.000  0.000  0.000  0.000  0.000  0.031
    3  0.031  0.000  0.000  0.000  0.000  0.000  0.000  0.000  0.000  0.000  0.000  0.000  0.000  0.000  0.000  0.000  0.031
    4  0.031  0.000  0.000  0.000  0.000  0.000  0.000  0.000  0.000  0.000  0.000  0.000  0.000  0.000  0.000  0.000  0.031
    5  0.031  0.000  0.000  0.000  0.000  0.000  0.000  0.000  0.000  0.000  0.000  0.000  0.000  0.000  0.000  0.000  0.031
    6  0.031  0.000  0.000  0.000  0.000  0.000  0.000  0.000  0.000  0.000  0.000  0.000  0.000  0.000  0.000  0.000  0.031
    7  0.031  0.000  0.000  0.000  0.000  0.000  0.000  0.000  0.000  0.000  0.000  0.000  0.000  0.000  0.000  0.000  0.031
    8  0.031  0.000  0.000  0.000  0.000  0.000  0.000  0.000  0.000  0.000  0.000  0.000  0.000  0.000  0.000  0.000  0.031
    9  0.000  0.000  0.000  0.000  0.000  0.000  0.000  0.000  0.000  0.000  0.000  0.000  0.000  0.000  0.000  0.000  0.000
   10  0.000  0.000  0.000  0.000  0.000  0.000  0.000  0.000  0.000  0.000  0.000  0.000  0.000  0.000  0.000  0.000  0.000
   11  0.000  0.000  0.000  0.000  0.000  0.000  0.000  0.000  0.000  0.000  0.000  0.000  0.000  0.000  0.000  0.000  0.000
   12  0.000  0.000  0.000  0.000  0.000  0.000  0.000  0.000  0.000  0.000  0.000  0.000  0.000  0.000  0.000  0.000  0.000
   13  0.000  0.000  0.000  0.000  0.000  0.000  0.000  0.000  0.000  0.000  0.000  0.000  0.000  0.000  0.000  0.000  0.000
   14  0.000  0.000  0.000  0.000  0.000  0.000  0.000  0.000  0.000  0.000  0.000  0.000  0.000  0.000  0.000  0.000  0.000
   15  0.000  0.000  0.000  0.000  0.000  0.000  0.000  0.000  0.000  0.000  0.000  0.000  0.000  0.000  0.000  0.000  0.000
   16  0.000  0.000  0.000  0.000  0.000  0.000  0.000  0.000  0.000  0.000  0.000  0.000  0.000  0.000  0.000  0.000  0.000
   17  0.000  0.022  0.000  0.000  0.009  0.013  0.000  0.000  0.000  0.000  0.000  0.000  0.000  0.000  0.000  0.000  0.044
   18  0.000  0.022  0.000  0.000  0.009  0.013  0.000  0.000  0.000  0.000  0.000  0.000  0.000  0.000  0.000  0.000  0.044
   19  0.000  0.022  0.000  0.000  0.009  0.013  0.000  0.000  0.000  0.000  0.000  0.000  0.000  0.000  0.000  0.000  0.044
   20  0.000  0.022  0.000  0.000  0.009  0.013  0.000  0.000  0.000  0.000  0.000  0.000  0.000  0.000  0.000  0.000  0.044
   21  0.000  0.006  0.000  0.000  0.000  0.000  0.000  0.000  0.000  0.000  0.000  0.000  0.000  0.000  0.000  0.000  0.007
   22  0.000  0.006  0.000  0.000  0.000  0.000  0.000  0.000  0.000  0.000  0.000  0.000  0.000  0.000  0.000  0.000  0.007
   23  0.000  0.006  0.000  0.000  0.000  0.000  0.000  0.000  0.000  0.000  0.000  0.000  0.000  0.000  0.000  0.000  0.007
   24  0.000  0.006  0.000  0.000  0.000  0.000  0.000  0.000  0.000  0.000  0.000  0.000  0.000  0.000  0.000  0.000  0.007
   25  0.000  0.007  0.000  0.000  0.000  0.000  0.000  0.000  0.000  0.000  0.000  0.000  0.000  0.000  0.000  0.000  0.007
   26  0.000  0.007  0.000  0.000  0.000  0.000  0.000  0.000  0.000  0.000  0.000  0.000  0.000  0.000  0.000  0.000  0.007
   27  0.000  0.007  0.000  0.000  0.000  0.000  0.000  0.000  0.000  0.000  0.000  0.000  0.000  0.000  0.000  0.000  0.007
   28  0.000  0.007  0.000  0.000  0.000  0.000  0.000  0.000  0.000  0.000  0.000  0.000  0.000  0.000  0.000  0.000  0.007
tot    0.247  0.139  0.000  0.000  0.036  0.051  0.000  0.000  0.000  0.001  0.002  0.000  0.000  0.000  0.000  0.000  0.477
```

The filled states of r²SCAN, per eV and atom, summed from VASP's projections with a Gaussian of standard deviation 0.15 eV, and the two spectra in barns per eV and atom, are below. Rows with next to no filled states are left out.

| Binding energy (eV) | H s | Zn s | Zn p | Zn d | Cs s | Cs p | Cs d | At 1.5 keV | At 6 keV |
| --- | --- | --- | --- | --- | --- | --- | --- | --- | --- |
| -0.4 | 0.000 | 0.000 | 0.000 | 0.000 | 0.000 | 0.000 | 0.000 | 10.9 | 0.282 |
| -0.2 | 0.012 | 0.000 | 0.004 | 0.004 | 0.000 | 0.002 | 0.000 | 48.6 | 1.25 |
| 0.0 | 0.095 | 0.000 | 0.034 | 0.032 | 0.000 | 0.016 | 0.003 | 132 | 3.35 |
| 0.2 | 0.253 | 0.000 | 0.090 | 0.088 | 0.002 | 0.040 | 0.009 | 226 | 5.68 |
| 0.4 | 0.294 | 0.000 | 0.105 | 0.105 | 0.003 | 0.040 | 0.014 | 259 | 6.42 |
| 0.6 | 0.208 | 0.001 | 0.075 | 0.078 | 0.005 | 0.024 | 0.010 | 207 | 5.09 |
| 0.8 | 0.090 | 0.000 | 0.033 | 0.035 | 0.004 | 0.009 | 0.004 | 117 | 2.88 |
| 1.0 | 0.013 | 0.000 | 0.005 | 0.005 | 0.001 | 0.001 | 0.001 | 44.8 | 1.1 |
| 1.2 | 0.000 | 0.000 | 0.000 | 0.000 | 0.000 | 0.000 | 0.000 | 10.8 | 0.267 |
| 3.4 | 0.002 | 0.003 | 0.000 | 0.000 | 0.000 | 0.001 | 0.000 | 31.5 | 1.62 |
| 3.6 | 0.035 | 0.044 | 0.000 | 0.001 | 0.000 | 0.017 | 0.001 | 89.3 | 4.56 |
| 3.8 | 0.111 | 0.141 | 0.000 | 0.003 | 0.001 | 0.055 | 0.002 | 152 | 7.24 |
| 4.0 | 0.079 | 0.100 | 0.000 | 0.004 | 0.002 | 0.037 | 0.001 | 220 | 6.94 |
| 4.2 | 0.021 | 0.027 | 0.000 | 0.102 | 0.001 | 0.009 | 0.000 | 454 | 5.42 |
| 4.4 | 0.005 | 0.006 | 0.000 | 0.903 | 0.000 | 0.004 | 0.000 | 929 | 5.75 |
| 4.6 | 0.006 | 0.001 | 0.000 | 1.469 | 0.000 | 0.005 | 0.000 | 1390 | 7.28 |
| 4.8 | 0.047 | 0.000 | 0.004 | 1.440 | 0.000 | 0.008 | 0.000 | 1620 | 8.35 |
| 5.0 | 0.084 | 0.000 | 0.007 | 1.954 | 0.000 | 0.012 | 0.000 | 1480 | 7.62 |
| 5.2 | 0.026 | 0.000 | 0.002 | 0.596 | 0.000 | 0.003 | 0.000 | 887 | 4.57 |
| 5.4 | 0.001 | 0.000 | 0.000 | 0.032 | 0.000 | 0.000 | 0.000 | 309 | 1.59 |
| 6.6 | 0.000 | 0.000 | 0.000 | 0.000 | 0.000 | 0.003 | 0.000 | 104 | 5.05 |
| 6.8 | 0.000 | 0.000 | 0.000 | 0.000 | 0.000 | 0.098 | 0.000 | 422 | 20.5 |
| 7.0 | 0.001 | 0.000 | 0.000 | 0.002 | 0.000 | 0.761 | 0.000 | 1010 | 49.1 |
| 7.2 | 0.002 | 0.001 | 0.001 | 0.004 | 0.000 | 1.484 | 0.000 | 1510 | 73.4 |
| 7.4 | 0.003 | 0.002 | 0.001 | 0.003 | 0.000 | 1.237 | 0.000 | 1600 | 77.8 |
| 7.6 | 0.005 | 0.003 | 0.001 | 0.003 | 0.001 | 1.046 | 0.000 | 1430 | 69.5 |
| 7.8 | 0.008 | 0.005 | 0.001 | 0.003 | 0.000 | 0.980 | 0.000 | 1150 | 56.2 |
| 8.0 | 0.007 | 0.005 | 0.001 | 0.001 | 0.000 | 0.583 | 0.000 | 753 | 36.7 |
| 8.2 | 0.002 | 0.002 | 0.000 | 0.000 | 0.000 | 0.123 | 0.000 | 341 | 16.6 |
| 8.4 | 0.000 | 0.000 | 0.000 | 0.000 | 0.000 | 0.006 | 0.000 | 97 | 4.72 |
| 20.4 | 0.000 | 0.000 | 0.000 | 0.000 | 0.008 | 0.000 | 0.000 | 160 | 11.1 |
| 20.6 | 0.000 | 0.000 | 0.000 | 0.000 | 0.201 | 0.000 | 0.000 | 530 | 36.8 |
| 20.8 | 0.000 | 0.000 | 0.000 | 0.000 | 0.998 | 0.000 | 0.000 | 974 | 67.6 |
| 21.0 | 0.000 | 0.000 | 0.000 | 0.000 | 1.062 | 0.000 | 0.000 | 998 | 69.3 |
| 21.2 | 0.000 | 0.000 | 0.000 | 0.000 | 0.245 | 0.000 | 0.000 | 570 | 39.6 |
| 21.4 | 0.000 | 0.000 | 0.000 | 0.000 | 0.011 | 0.000 | 0.000 | 181 | 12.6 |

The peaks at 1.5 keV are below. A peak's place in LAK is the energy that has the same share of the electrons above it.

| Phase | Binding energy (eV) | In LAK (eV) | Height (b/eV per atom) | Made of |
| --- | --- | --- | --- | --- |
| Cs2ZnH4 | 0.4 ± <0.1 | 0.4 | 259 | Zn d 36%, Cs p 30%, Zn p 27% |
| Cs2ZnH4 | 4.8 ± 0.1 | 4.7 | 1620 | Zn d 99% |
| Cs2ZnH4 | 7.3 ± <0.1 | 7.3 | 1610 | Cs p 100% |
| Cs2ZnH4 | 20.9 ± <0.1 | 20.9 | 1060 | Cs s 100% |

### Rb2ZnH4, a competing phase

In r²SCAN, on a 5×4×3 mesh, the highest filled level is at -0.5157 eV. The settings and the last cycles are below, and then, as a sample of VASP's projections, those of the highest filled band at the first k-point. The atoms are 16 H, 4 Zn, 8 Rb, in that order.

```
ENCUT = 500
ISMEAR = 0
SIGMA = 0.03
METAGGA = R2SCAN
LORBIT = 1
RWIGS = 0.6 1.22 1.45

       N       E                     dE             d eps       ncg     rms          rms(c)
DAV:   8    -0.229191854926E+03   -0.89649E-05   -0.54365E-04  4256   0.205E-01    0.584E-01
DAV:   9    -0.229191848822E+03    0.61032E-05   -0.65861E-05  2616   0.648E-02
   1 F= -.22919185E+03 E0= -.22919185E+03  d E =-.364890E-14

band    68 # energy   -0.56645181 # occ.  2.00000000
ion      s     py     pz     px    dxy    dyz    dz2    dxz  x2-y2  fy3x2   fxyz   fyz2    fz3   fxz2   fzx2    fx3    tot
    1  0.008  0.000  0.000  0.000  0.000  0.000  0.000  0.000  0.000  0.000  0.000  0.000  0.000  0.000  0.000  0.000  0.008
    2  0.008  0.000  0.000  0.000  0.000  0.000  0.000  0.000  0.000  0.000  0.000  0.000  0.000  0.000  0.000  0.000  0.008
    3  0.008  0.000  0.000  0.000  0.000  0.000  0.000  0.000  0.000  0.000  0.000  0.000  0.000  0.000  0.000  0.000  0.008
    4  0.008  0.000  0.000  0.000  0.000  0.000  0.000  0.000  0.000  0.000  0.000  0.000  0.000  0.000  0.000  0.000  0.008
    5  0.008  0.000  0.000  0.000  0.000  0.000  0.000  0.000  0.000  0.000  0.000  0.000  0.000  0.000  0.000  0.000  0.008
    6  0.008  0.000  0.000  0.000  0.000  0.000  0.000  0.000  0.000  0.000  0.000  0.000  0.000  0.000  0.000  0.000  0.008
    7  0.008  0.000  0.000  0.000  0.000  0.000  0.000  0.000  0.000  0.000  0.000  0.000  0.000  0.000  0.000  0.000  0.008
    8  0.008  0.000  0.000  0.000  0.000  0.000  0.000  0.000  0.000  0.000  0.000  0.000  0.000  0.000  0.000  0.000  0.008
    9  0.046  0.000  0.000  0.000  0.000  0.000  0.000  0.000  0.000  0.000  0.000  0.000  0.000  0.000  0.000  0.000  0.046
   10  0.046  0.000  0.000  0.000  0.000  0.000  0.000  0.000  0.000  0.000  0.000  0.000  0.000  0.000  0.000  0.000  0.046
   11  0.046  0.000  0.000  0.000  0.000  0.000  0.000  0.000  0.000  0.000  0.000  0.000  0.000  0.000  0.000  0.000  0.046
   12  0.046  0.000  0.000  0.000  0.000  0.000  0.000  0.000  0.000  0.000  0.000  0.000  0.000  0.000  0.000  0.000  0.046
   13  0.001  0.000  0.000  0.000  0.000  0.000  0.000  0.000  0.000  0.000  0.000  0.000  0.000  0.000  0.000  0.000  0.001
   14  0.001  0.000  0.000  0.000  0.000  0.000  0.000  0.000  0.000  0.000  0.000  0.000  0.000  0.000  0.000  0.000  0.001
   15  0.001  0.000  0.000  0.000  0.000  0.000  0.000  0.000  0.000  0.000  0.000  0.000  0.000  0.000  0.000  0.000  0.001
   16  0.001  0.000  0.000  0.000  0.000  0.000  0.000  0.000  0.000  0.000  0.000  0.000  0.000  0.000  0.000  0.000  0.001
   17  0.000  0.000  0.000  0.023  0.000  0.000  0.002  0.001  0.018  0.000  0.000  0.000  0.000  0.000  0.000  0.000  0.044
   18  0.000  0.000  0.000  0.023  0.000  0.000  0.002  0.001  0.018  0.000  0.000  0.000  0.000  0.000  0.000  0.000  0.044
   19  0.000  0.000  0.000  0.023  0.000  0.000  0.002  0.001  0.018  0.000  0.000  0.000  0.000  0.000  0.000  0.000  0.044
   20  0.000  0.000  0.000  0.023  0.000  0.000  0.002  0.001  0.018  0.000  0.000  0.000  0.000  0.000  0.000  0.000  0.044
   21  0.000  0.000  0.000  0.002  0.000  0.000  0.000  0.000  0.000  0.000  0.000  0.000  0.000  0.000  0.000  0.000  0.003
   22  0.000  0.000  0.000  0.002  0.000  0.000  0.000  0.000  0.000  0.000  0.000  0.000  0.000  0.000  0.000  0.000  0.003
   23  0.000  0.000  0.000  0.002  0.000  0.000  0.000  0.000  0.000  0.000  0.000  0.000  0.000  0.000  0.000  0.000  0.003
   24  0.000  0.000  0.000  0.002  0.000  0.000  0.000  0.000  0.000  0.000  0.000  0.000  0.000  0.000  0.000  0.000  0.003
   25  0.000  0.000  0.000  0.000  0.000  0.000  0.001  0.000  0.001  0.000  0.000  0.000  0.000  0.000  0.000  0.000  0.002
   26  0.000  0.000  0.000  0.000  0.000  0.000  0.001  0.000  0.001  0.000  0.000  0.000  0.000  0.000  0.000  0.000  0.002
   27  0.000  0.000  0.000  0.000  0.000  0.000  0.001  0.000  0.001  0.000  0.000  0.000  0.000  0.000  0.000  0.000  0.002
   28  0.000  0.000  0.000  0.000  0.000  0.000  0.001  0.000  0.001  0.000  0.000  0.000  0.000  0.000  0.000  0.000  0.002
tot    0.257  0.000  0.001  0.098  0.000  0.000  0.011  0.004  0.077  0.000  0.000  0.000  0.001  0.001  0.001  0.000  0.451
```

In LAK, on a 5×4×3 mesh, the highest filled level is at -0.4739 eV. The settings and the last cycles are below, and then, as a sample of VASP's projections, those of the highest filled band at the first k-point. The atoms are 16 H, 4 Zn, 8 Rb, in that order.

```
ENCUT = 500
ISMEAR = 0
SIGMA = 0.03
METAGGA = LAK
LORBIT = 1
RWIGS = 0.6 1.22 1.45

       N       E                     dE             d eps       ncg     rms          rms(c)
DAV:   4     0.132797299883E+03    0.15055E-05   -0.65597E-06  2040   0.363E-02    0.427E-03
DAV:   5     0.132797298991E+03   -0.89210E-06   -0.29598E-06  2040   0.216E-02
   1 F= 0.13279730E+03 E0= 0.13279730E+03  d E =-.295061E-24

band    68 # energy   -0.52653608 # occ.  2.00000000
ion      s     py     pz     px    dxy    dyz    dz2    dxz  x2-y2  fy3x2   fxyz   fyz2    fz3   fxz2   fzx2    fx3    tot
    1  0.008  0.000  0.000  0.000  0.000  0.000  0.000  0.000  0.000  0.000  0.000  0.000  0.000  0.000  0.000  0.000  0.008
    2  0.008  0.000  0.000  0.000  0.000  0.000  0.000  0.000  0.000  0.000  0.000  0.000  0.000  0.000  0.000  0.000  0.008
    3  0.008  0.000  0.000  0.000  0.000  0.000  0.000  0.000  0.000  0.000  0.000  0.000  0.000  0.000  0.000  0.000  0.008
    4  0.008  0.000  0.000  0.000  0.000  0.000  0.000  0.000  0.000  0.000  0.000  0.000  0.000  0.000  0.000  0.000  0.008
    5  0.008  0.000  0.000  0.000  0.000  0.000  0.000  0.000  0.000  0.000  0.000  0.000  0.000  0.000  0.000  0.000  0.008
    6  0.008  0.000  0.000  0.000  0.000  0.000  0.000  0.000  0.000  0.000  0.000  0.000  0.000  0.000  0.000  0.000  0.008
    7  0.008  0.000  0.000  0.000  0.000  0.000  0.000  0.000  0.000  0.000  0.000  0.000  0.000  0.000  0.000  0.000  0.008
    8  0.008  0.000  0.000  0.000  0.000  0.000  0.000  0.000  0.000  0.000  0.000  0.000  0.000  0.000  0.000  0.000  0.008
    9  0.046  0.000  0.000  0.000  0.000  0.000  0.000  0.000  0.000  0.000  0.000  0.000  0.000  0.000  0.000  0.000  0.046
   10  0.046  0.000  0.000  0.000  0.000  0.000  0.000  0.000  0.000  0.000  0.000  0.000  0.000  0.000  0.000  0.000  0.046
   11  0.046  0.000  0.000  0.000  0.000  0.000  0.000  0.000  0.000  0.000  0.000  0.000  0.000  0.000  0.000  0.000  0.046
   12  0.046  0.000  0.000  0.000  0.000  0.000  0.000  0.000  0.000  0.000  0.000  0.000  0.000  0.000  0.000  0.000  0.046
   13  0.001  0.000  0.000  0.000  0.000  0.000  0.000  0.000  0.000  0.000  0.000  0.000  0.000  0.000  0.000  0.000  0.001
   14  0.001  0.000  0.000  0.000  0.000  0.000  0.000  0.000  0.000  0.000  0.000  0.000  0.000  0.000  0.000  0.000  0.001
   15  0.001  0.000  0.000  0.000  0.000  0.000  0.000  0.000  0.000  0.000  0.000  0.000  0.000  0.000  0.000  0.000  0.001
   16  0.001  0.000  0.000  0.000  0.000  0.000  0.000  0.000  0.000  0.000  0.000  0.000  0.000  0.000  0.000  0.000  0.001
   17  0.000  0.000  0.000  0.022  0.000  0.000  0.002  0.001  0.020  0.000  0.000  0.000  0.000  0.000  0.000  0.000  0.045
   18  0.000  0.000  0.000  0.022  0.000  0.000  0.002  0.001  0.020  0.000  0.000  0.000  0.000  0.000  0.000  0.000  0.045
   19  0.000  0.000  0.000  0.022  0.000  0.000  0.002  0.001  0.020  0.000  0.000  0.000  0.000  0.000  0.000  0.000  0.045
   20  0.000  0.000  0.000  0.022  0.000  0.000  0.002  0.001  0.020  0.000  0.000  0.000  0.000  0.000  0.000  0.000  0.045
   21  0.000  0.000  0.000  0.002  0.000  0.000  0.000  0.000  0.000  0.000  0.000  0.000  0.000  0.000  0.000  0.000  0.003
   22  0.000  0.000  0.000  0.002  0.000  0.000  0.000  0.000  0.000  0.000  0.000  0.000  0.000  0.000  0.000  0.000  0.003
   23  0.000  0.000  0.000  0.002  0.000  0.000  0.000  0.000  0.000  0.000  0.000  0.000  0.000  0.000  0.000  0.000  0.003
   24  0.000  0.000  0.000  0.002  0.000  0.000  0.000  0.000  0.000  0.000  0.000  0.000  0.000  0.000  0.000  0.000  0.003
   25  0.000  0.000  0.000  0.000  0.000  0.000  0.001  0.000  0.001  0.000  0.000  0.000  0.000  0.000  0.000  0.000  0.002
   26  0.000  0.000  0.000  0.000  0.000  0.000  0.001  0.000  0.001  0.000  0.000  0.000  0.000  0.000  0.000  0.000  0.002
   27  0.000  0.000  0.000  0.000  0.000  0.000  0.001  0.000  0.001  0.000  0.000  0.000  0.000  0.000  0.000  0.000  0.002
   28  0.000  0.000  0.000  0.000  0.000  0.000  0.001  0.000  0.001  0.000  0.000  0.000  0.000  0.000  0.000  0.000  0.002
tot    0.255  0.000  0.001  0.094  0.000  0.000  0.011  0.005  0.084  0.000  0.000  0.000  0.001  0.001  0.001  0.000  0.454
```

The filled states of r²SCAN, per eV and atom, summed from VASP's projections with a Gaussian of standard deviation 0.15 eV, and the two spectra in barns per eV and atom, are below. Rows with next to no filled states are left out.

| Binding energy (eV) | H s | Zn s | Zn p | Zn d | Rb s | Rb p | Rb d | At 1.5 keV | At 6 keV |
| --- | --- | --- | --- | --- | --- | --- | --- | --- | --- |
| -0.4 | 0.000 | 0.000 | 0.000 | 0.000 | 0.000 | 0.000 | 0.000 | 6.15 | 0.0962 |
| -0.2 | 0.009 | 0.000 | 0.003 | 0.003 | 0.000 | 0.000 | 0.000 | 28.2 | 0.444 |
| 0.0 | 0.068 | 0.000 | 0.025 | 0.022 | 0.000 | 0.004 | 0.003 | 82.2 | 1.31 |
| 0.2 | 0.198 | 0.000 | 0.073 | 0.068 | 0.001 | 0.014 | 0.009 | 157 | 2.52 |
| 0.4 | 0.281 | 0.000 | 0.103 | 0.100 | 0.002 | 0.024 | 0.014 | 201 | 3.33 |
| 0.6 | 0.195 | 0.001 | 0.071 | 0.072 | 0.003 | 0.019 | 0.009 | 186 | 3.2 |
| 0.8 | 0.130 | 0.001 | 0.048 | 0.051 | 0.006 | 0.013 | 0.005 | 137 | 2.48 |
| 1.0 | 0.076 | 0.001 | 0.028 | 0.031 | 0.005 | 0.007 | 0.003 | 82.3 | 1.56 |
| 1.2 | 0.015 | 0.000 | 0.005 | 0.007 | 0.001 | 0.002 | 0.000 | 36.2 | 0.702 |
| 1.4 | 0.001 | 0.000 | 0.000 | 0.000 | 0.000 | 0.000 | 0.000 | 10.2 | 0.201 |
| 3.6 | 0.001 | 0.001 | 0.000 | 0.000 | 0.000 | 0.000 | 0.000 | 19.8 | 0.928 |
| 3.8 | 0.022 | 0.028 | 0.000 | 0.001 | 0.000 | 0.005 | 0.001 | 66.6 | 2.93 |
| 4.0 | 0.097 | 0.123 | 0.000 | 0.003 | 0.001 | 0.020 | 0.002 | 162 | 5.42 |
| 4.2 | 0.095 | 0.119 | 0.000 | 0.040 | 0.002 | 0.020 | 0.002 | 376 | 6.64 |
| 4.4 | 0.035 | 0.044 | 0.000 | 0.556 | 0.001 | 0.007 | 0.000 | 798 | 6.96 |
| 4.6 | 0.014 | 0.015 | 0.000 | 1.481 | 0.001 | 0.003 | 0.000 | 1270 | 7.51 |
| 4.8 | 0.029 | 0.004 | 0.002 | 1.229 | 0.000 | 0.002 | 0.000 | 1560 | 8.06 |
| 5.0 | 0.087 | 0.000 | 0.008 | 1.987 | 0.000 | 0.004 | 0.000 | 1570 | 7.82 |
| 5.2 | 0.050 | 0.000 | 0.005 | 1.103 | 0.000 | 0.002 | 0.000 | 1120 | 5.51 |
| 5.4 | 0.005 | 0.000 | 0.000 | 0.108 | 0.000 | 0.000 | 0.000 | 475 | 2.34 |
| 5.6 | 0.000 | 0.000 | 0.000 | 0.002 | 0.000 | 0.000 | 0.000 | 113 | 0.556 |
| 9.2 | 0.000 | 0.000 | 0.000 | 0.000 | 0.000 | 0.007 | 0.000 | 217 | 6.4 |
| 9.4 | 0.000 | 0.000 | 0.000 | 0.000 | 0.000 | 0.216 | 0.000 | 818 | 24.1 |
| 9.6 | 0.001 | 0.000 | 0.000 | 0.000 | 0.000 | 1.377 | 0.000 | 1820 | 53.7 |
| 9.8 | 0.001 | 0.001 | 0.000 | 0.000 | 0.000 | 2.206 | 0.000 | 2590 | 76.1 |
| 10.0 | 0.003 | 0.002 | 0.000 | 0.001 | 0.000 | 2.013 | 0.000 | 2530 | 74.5 |
| 10.2 | 0.003 | 0.002 | 0.000 | 0.000 | 0.000 | 1.306 | 0.000 | 1750 | 51.6 |
| 10.4 | 0.001 | 0.001 | 0.000 | 0.000 | 0.000 | 0.265 | 0.000 | 809 | 23.8 |
| 10.6 | 0.000 | 0.000 | 0.000 | 0.000 | 0.000 | 0.012 | 0.000 | 230 | 6.79 |
| 25.8 | 0.000 | 0.000 | 0.000 | 0.000 | 0.017 | 0.000 | 0.000 | 235 | 14.6 |
| 26.0 | 0.000 | 0.000 | 0.000 | 0.000 | 0.278 | 0.000 | 0.000 | 702 | 43.6 |
| 26.2 | 0.000 | 0.000 | 0.000 | 0.000 | 0.968 | 0.000 | 0.000 | 1220 | 75.9 |
| 26.4 | 0.000 | 0.000 | 0.000 | 0.000 | 1.024 | 0.000 | 0.000 | 1260 | 78.1 |
| 26.6 | 0.000 | 0.000 | 0.000 | 0.000 | 0.342 | 0.000 | 0.000 | 765 | 47.5 |
| 26.8 | 0.000 | 0.000 | 0.000 | 0.000 | 0.024 | 0.000 | 0.000 | 272 | 16.9 |

The peaks at 1.5 keV are below. A peak's place in LAK is the energy that has the same share of the electrons above it.

| Phase | Binding energy (eV) | In LAK (eV) | Height (b/eV per atom) | Made of |
| --- | --- | --- | --- | --- |
| Rb2ZnH4 | 0.4 ± <0.1 | 0.4 | 201 | Zn d 42%, Zn p 33%, Rb p 21% |
| Rb2ZnH4 | 4.9 ± 0.1 | 4.8 | 1610 | Zn d 99% |
| Rb2ZnH4 | 9.9 ± 0.1 | 10.0 | 2670 | Rb p 100% |
| Rb2ZnH4 | 26.3 ± 0.1 | 26.4 | 1320 | Rb s 100% |

### Zn2Au, a competing phase

In r²SCAN, on a 9×7×5 mesh, the Fermi level is at 7.5355 eV. The settings and the last cycles are below, and then, as a sample of VASP's projections, those of the highest filled band at the first k-point. The atoms are 8 Zn, 4 Au, in that order.

```
ENCUT = 500
ISMEAR = 0
SIGMA = 0.1
METAGGA = R2SCAN
LORBIT = 1
RWIGS = 1.22 1.36

       N       E                     dE             d eps       ncg     rms          rms(c)
DAV:   9    -0.273039534324E+03   -0.21289E-04   -0.19631E-04 15767   0.196E-01    0.720E-03
DAV:  10    -0.273039535028E+03   -0.70362E-06   -0.25430E-05  7944   0.765E-02
   1 F= -.27303954E+03 E0= -.27303313E+03  d E =-.128186E-01

band    86 # energy    7.44092206 # occ.  1.81911908
ion      s     py     pz     px    dxy    dyz    dz2    dxz  x2-y2  fy3x2   fxyz   fyz2    fz3   fxz2   fzx2    fx3    tot
    1  0.038  0.000  0.001  0.018  0.000  0.000  0.000  0.002  0.004  0.000  0.000  0.000  0.000  0.000  0.000  0.000  0.062
    2  0.038  0.000  0.001  0.018  0.000  0.000  0.000  0.002  0.004  0.000  0.000  0.000  0.000  0.000  0.000  0.000  0.062
    3  0.038  0.000  0.001  0.018  0.000  0.000  0.000  0.002  0.004  0.000  0.000  0.000  0.000  0.000  0.000  0.000  0.062
    4  0.038  0.000  0.001  0.018  0.000  0.000  0.000  0.002  0.004  0.000  0.000  0.000  0.000  0.000  0.000  0.000  0.062
    5  0.000  0.000  0.002  0.001  0.000  0.000  0.000  0.011  0.000  0.000  0.000  0.000  0.000  0.000  0.000  0.000  0.014
    6  0.000  0.000  0.002  0.001  0.000  0.000  0.000  0.011  0.000  0.000  0.000  0.000  0.000  0.000  0.000  0.000  0.014
    7  0.000  0.000  0.002  0.001  0.000  0.000  0.000  0.011  0.000  0.000  0.000  0.000  0.000  0.000  0.000  0.000  0.014
    8  0.000  0.000  0.002  0.001  0.000  0.000  0.000  0.011  0.000  0.000  0.000  0.000  0.000  0.000  0.000  0.000  0.014
    9  0.010  0.000  0.000  0.025  0.000  0.000  0.002  0.019  0.004  0.000  0.000  0.000  0.000  0.000  0.000  0.001  0.061
   10  0.010  0.000  0.000  0.025  0.000  0.000  0.002  0.019  0.004  0.000  0.000  0.000  0.000  0.000  0.000  0.001  0.061
   11  0.010  0.000  0.000  0.025  0.000  0.000  0.002  0.019  0.004  0.000  0.000  0.000  0.000  0.000  0.000  0.001  0.061
   12  0.010  0.000  0.000  0.025  0.000  0.000  0.002  0.019  0.004  0.000  0.000  0.000  0.000  0.000  0.000  0.001  0.061
tot    0.190  0.000  0.012  0.176  0.000  0.000  0.009  0.129  0.030  0.000  0.000  0.000  0.001  0.001  0.001  0.004  0.552
```

In LAK, on a 9×7×5 mesh, the Fermi level is at 7.9021 eV. The settings and the last cycles are below, and then, as a sample of VASP's projections, those of the highest filled band at the first k-point. The atoms are 8 Zn, 4 Au, in that order.

```
ENCUT = 500
ISMEAR = 0
SIGMA = 0.1
METAGGA = LAK
LORBIT = 1
RWIGS = 1.22 1.36

       N       E                     dE             d eps       ncg     rms          rms(c)
DAV:  11     0.341902574303E+03   -0.56477E-04   -0.57815E-04 15778   0.281E-01    0.455E-02
DAV:  12     0.341902568794E+03   -0.55084E-05   -0.62606E-05 10584   0.109E-01
   1 F= 0.34190257E+03 E0= 0.34190912E+03  d E =-.130983E-01

band    86 # energy    7.86010368 # occ.  1.44742850
ion      s     py     pz     px    dxy    dyz    dz2    dxz  x2-y2  fy3x2   fxyz   fyz2    fz3   fxz2   fzx2    fx3    tot
    1  0.036  0.000  0.001  0.017  0.000  0.000  0.000  0.002  0.004  0.000  0.000  0.000  0.000  0.000  0.000  0.000  0.061
    2  0.036  0.000  0.001  0.017  0.000  0.000  0.000  0.002  0.004  0.000  0.000  0.000  0.000  0.000  0.000  0.000  0.061
    3  0.036  0.000  0.001  0.017  0.000  0.000  0.000  0.002  0.004  0.000  0.000  0.000  0.000  0.000  0.000  0.000  0.061
    4  0.036  0.000  0.001  0.017  0.000  0.000  0.000  0.002  0.004  0.000  0.000  0.000  0.000  0.000  0.000  0.000  0.061
    5  0.000  0.000  0.002  0.001  0.000  0.000  0.000  0.011  0.000  0.000  0.000  0.000  0.000  0.000  0.000  0.000  0.015
    6  0.000  0.000  0.002  0.001  0.000  0.000  0.000  0.011  0.000  0.000  0.000  0.000  0.000  0.000  0.000  0.000  0.015
    7  0.000  0.000  0.002  0.001  0.000  0.000  0.000  0.011  0.000  0.000  0.000  0.000  0.000  0.000  0.000  0.000  0.015
    8  0.000  0.000  0.002  0.001  0.000  0.000  0.000  0.011  0.000  0.000  0.000  0.000  0.000  0.000  0.000  0.000  0.015
    9  0.008  0.000  0.000  0.026  0.000  0.000  0.002  0.018  0.003  0.000  0.000  0.000  0.000  0.000  0.000  0.001  0.059
   10  0.008  0.000  0.000  0.026  0.000  0.000  0.002  0.018  0.003  0.000  0.000  0.000  0.000  0.000  0.000  0.001  0.059
   11  0.008  0.000  0.000  0.026  0.000  0.000  0.002  0.018  0.003  0.000  0.000  0.000  0.000  0.000  0.000  0.001  0.059
   12  0.008  0.000  0.000  0.026  0.000  0.000  0.002  0.018  0.003  0.000  0.000  0.000  0.000  0.000  0.000  0.001  0.059
tot    0.178  0.000  0.014  0.180  0.000  0.000  0.007  0.124  0.028  0.000  0.000  0.000  0.001  0.001  0.001  0.004  0.537
```

The filled states of r²SCAN, per eV and atom, summed from VASP's projections with a Gaussian of standard deviation 0.15 eV, and the two spectra in barns per eV and atom, are below. Rows with next to no filled states are left out.

| Binding energy (eV) | Zn s | Zn p | Zn d | Au s | Au p | Au d | At 1.5 keV | At 6 keV |
| --- | --- | --- | --- | --- | --- | --- | --- | --- |
| -0.4 | 0.000 | 0.000 | 0.000 | 0.000 | 0.000 | 0.000 | 12.6 | 0.505 |
| -0.2 | 0.003 | 0.003 | 0.002 | 0.001 | 0.002 | 0.003 | 46 | 1.85 |
| 0.0 | 0.013 | 0.017 | 0.008 | 0.005 | 0.011 | 0.018 | 108 | 4.31 |
| 0.2 | 0.022 | 0.036 | 0.015 | 0.010 | 0.023 | 0.036 | 172 | 6.88 |
| 0.4 | 0.022 | 0.040 | 0.015 | 0.010 | 0.025 | 0.038 | 213 | 8.52 |
| 0.6 | 0.026 | 0.041 | 0.016 | 0.012 | 0.026 | 0.045 | 234 | 9.38 |
| 0.8 | 0.029 | 0.040 | 0.017 | 0.013 | 0.025 | 0.049 | 240 | 9.59 |
| 1.0 | 0.024 | 0.033 | 0.014 | 0.012 | 0.020 | 0.044 | 236 | 9.41 |
| 1.2 | 0.024 | 0.035 | 0.014 | 0.012 | 0.021 | 0.048 | 240 | 9.54 |
| 1.4 | 0.025 | 0.039 | 0.016 | 0.013 | 0.024 | 0.053 | 251 | 9.97 |
| 1.6 | 0.025 | 0.037 | 0.016 | 0.013 | 0.023 | 0.055 | 259 | 10.3 |
| 1.8 | 0.025 | 0.035 | 0.016 | 0.014 | 0.022 | 0.056 | 261 | 10.3 |
| 2.0 | 0.022 | 0.032 | 0.015 | 0.014 | 0.019 | 0.059 | 259 | 10.2 |
| 2.2 | 0.021 | 0.026 | 0.015 | 0.015 | 0.016 | 0.059 | 258 | 10.2 |
| 2.4 | 0.021 | 0.024 | 0.016 | 0.014 | 0.016 | 0.060 | 269 | 10.5 |
| 2.6 | 0.023 | 0.025 | 0.018 | 0.015 | 0.016 | 0.072 | 294 | 11.4 |
| 2.8 | 0.023 | 0.024 | 0.019 | 0.018 | 0.016 | 0.083 | 323 | 12.5 |
| 3.0 | 0.022 | 0.022 | 0.020 | 0.019 | 0.014 | 0.094 | 347 | 13.4 |
| 3.2 | 0.017 | 0.018 | 0.018 | 0.018 | 0.011 | 0.099 | 377 | 14.4 |
| 3.4 | 0.014 | 0.018 | 0.020 | 0.021 | 0.010 | 0.119 | 431 | 16.3 |
| 3.6 | 0.015 | 0.020 | 0.025 | 0.025 | 0.010 | 0.159 | 504 | 18.8 |
| 3.8 | 0.014 | 0.016 | 0.025 | 0.019 | 0.009 | 0.163 | 617 | 22.7 |
| 4.0 | 0.011 | 0.011 | 0.027 | 0.012 | 0.007 | 0.217 | 924 | 33.4 |
| 4.2 | 0.012 | 0.013 | 0.052 | 0.012 | 0.007 | 0.460 | 1590 | 56.7 |
| 4.4 | 0.012 | 0.018 | 0.103 | 0.013 | 0.008 | 0.881 | 2490 | 88.4 |
| 4.6 | 0.011 | 0.024 | 0.158 | 0.014 | 0.007 | 1.232 | 3230 | 114 |
| 4.8 | 0.010 | 0.029 | 0.181 | 0.015 | 0.006 | 1.266 | 3450 | 121 |
| 5.0 | 0.009 | 0.030 | 0.170 | 0.012 | 0.006 | 1.065 | 3290 | 115 |
| 5.2 | 0.014 | 0.030 | 0.177 | 0.010 | 0.009 | 0.954 | 3200 | 111 |
| 5.4 | 0.021 | 0.036 | 0.238 | 0.012 | 0.012 | 1.158 | 3290 | 113 |
| 5.6 | 0.027 | 0.038 | 0.256 | 0.013 | 0.011 | 1.131 | 3180 | 109 |
| 5.8 | 0.036 | 0.036 | 0.236 | 0.011 | 0.009 | 0.848 | 2730 | 92.8 |
| 6.0 | 0.051 | 0.036 | 0.237 | 0.010 | 0.010 | 0.655 | 2180 | 73 |
| 6.2 | 0.059 | 0.032 | 0.215 | 0.010 | 0.012 | 0.468 | 1650 | 54.4 |
| 6.4 | 0.051 | 0.024 | 0.170 | 0.008 | 0.010 | 0.294 | 1190 | 38.4 |
| 6.6 | 0.045 | 0.019 | 0.164 | 0.010 | 0.008 | 0.192 | 880 | 26.6 |
| 6.8 | 0.044 | 0.018 | 0.205 | 0.014 | 0.008 | 0.121 | 812 | 19.2 |
| 7.0 | 0.035 | 0.014 | 0.373 | 0.016 | 0.007 | 0.065 | 1260 | 17 |
| 7.2 | 0.023 | 0.012 | 1.609 | 0.014 | 0.005 | 0.053 | 2570 | 22.2 |
| 7.4 | 0.018 | 0.014 | 4.229 | 0.012 | 0.007 | 0.103 | 4410 | 33.3 |
| 7.6 | 0.020 | 0.019 | 5.502 | 0.011 | 0.011 | 0.159 | 5750 | 43.7 |
| 7.8 | 0.025 | 0.023 | 5.314 | 0.012 | 0.016 | 0.190 | 6050 | 49.4 |
| 8.0 | 0.038 | 0.024 | 4.614 | 0.014 | 0.019 | 0.222 | 5600 | 51.6 |
| 8.2 | 0.066 | 0.021 | 3.705 | 0.022 | 0.017 | 0.287 | 4680 | 50.5 |
| 8.4 | 0.084 | 0.018 | 2.431 | 0.045 | 0.012 | 0.267 | 3380 | 42.9 |
| 8.6 | 0.072 | 0.015 | 1.071 | 0.064 | 0.006 | 0.134 | 1970 | 29.4 |
| 8.8 | 0.051 | 0.011 | 0.283 | 0.050 | 0.004 | 0.038 | 893 | 16.4 |
| 9.0 | 0.039 | 0.008 | 0.058 | 0.034 | 0.003 | 0.010 | 341 | 8.58 |
| 9.2 | 0.035 | 0.006 | 0.022 | 0.028 | 0.003 | 0.005 | 143 | 5.29 |
| 9.4 | 0.030 | 0.004 | 0.010 | 0.023 | 0.002 | 0.003 | 84.9 | 4.02 |
| 9.6 | 0.029 | 0.004 | 0.006 | 0.022 | 0.002 | 0.002 | 64.2 | 3.41 |
| 9.8 | 0.026 | 0.003 | 0.003 | 0.019 | 0.001 | 0.001 | 52.6 | 2.96 |
| 10.0 | 0.023 | 0.002 | 0.002 | 0.017 | 0.001 | 0.001 | 43.4 | 2.53 |
| 10.2 | 0.019 | 0.001 | 0.001 | 0.013 | 0.001 | 0.000 | 35.9 | 2.15 |
| 10.4 | 0.019 | 0.001 | 0.000 | 0.013 | 0.001 | 0.000 | 29.5 | 1.81 |
| 10.6 | 0.013 | 0.000 | 0.000 | 0.009 | 0.000 | 0.000 | 22.5 | 1.39 |
| 10.8 | 0.009 | 0.000 | 0.000 | 0.007 | 0.000 | 0.000 | 14.7 | 0.921 |
| 11.0 | 0.004 | 0.000 | 0.000 | 0.003 | 0.000 | 0.000 | 7.6 | 0.478 |

The peaks at 1.5 keV are below. A peak's place in LAK is the energy that has the same share of the electrons above it.

| Phase | Binding energy (eV) | In LAK (eV) | Height (b/eV per atom) | Made of |
| --- | --- | --- | --- | --- |
| Zn2Au | 4.8 ± 0.1 | 4.9 | 3450 | Au d 93% |
| Zn2Au | 7.8 ± 0.1 | 7.9 | 6050 | Zn d 90% |

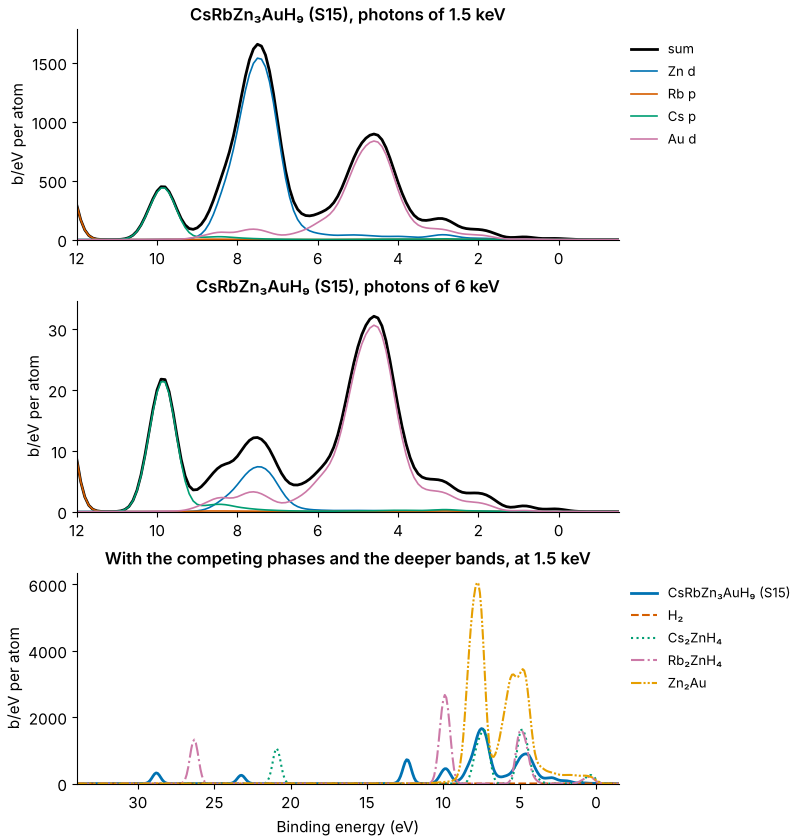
The valence photoemission of CsRbZn3AuH9 (S15) in r²SCAN without spin–orbit coupling, by orbital at two photon energies, and beside its competing phases. Each crystal's energies are counted from its own valence top, or Fermi level if it has no gap, and lines are drawn 0.6 eV wide. The first two panels are scaled to the upper band, so a deeper peak may run off them.

### Wall times

Each is the whole time from the start to the converged result. Like runs can differ several times over from one machine to another.

```
VASP, r²SCAN, valence states, CsRbZn3AuH9 (S15), 60 atoms, 500 eV, 4×4×2 k-points: 45.4 min on 16 virtual CPU cores (Intel(R) Xeon(R) Processor)
VASP, LAK, valence states, CsRbZn3AuH9 (S15), 60 atoms, 500 eV, 4×4×2 k-points: 59.0 min on 16 virtual CPU cores (Intel(R) Xeon(R) Processor)
VASP, r²SCAN, valence states, H2, 4 atoms, 500 eV, 8×8×6 k-points: 0.15 min on 16 virtual CPU cores (AMD EPYC)
VASP, LAK, valence states, H2, 4 atoms, 500 eV, 8×8×6 k-points: 0.22 min on 16 virtual CPU cores (AMD EPYC)
VASP, r²SCAN, valence states, Cs2ZnH4, 28 atoms, 500 eV, 5×3×3 k-points: 2.9 min on 16 virtual CPU cores (AMD EPYC)
VASP, LAK, valence states, Cs2ZnH4, 28 atoms, 500 eV, 5×3×3 k-points: 2.4 min on 16 virtual CPU cores (AMD EPYC)
VASP, r²SCAN, valence states, Rb2ZnH4, 28 atoms, 500 eV, 5×4×3 k-points: 4.4 min on 16 virtual CPU cores (Intel(R) Xeon(R) Processor @ 2.80GHz)
VASP, LAK, valence states, Rb2ZnH4, 28 atoms, 500 eV, 5×4×3 k-points: 27.9 min on 16 virtual CPU cores (AMD EPYC)
VASP, r²SCAN, valence states, Zn2Au, 12 atoms, 500 eV, 9×7×5 k-points: 2.9 min on 16 virtual CPU cores (Intel(R) Xeon(R) Processor)
VASP, LAK, valence states, Zn2Au, 12 atoms, 500 eV, 9×7×5 k-points: 3.3 min on 16 virtual CPU cores (AMD EPYC)
```

## X-ray absorption at the K edges of CsRbZn3AuH9, polymorph S15

At a K edge an X-ray lifts a 1s electron into the empty states that have p character at the same atom. The edge's place follows the atom's charge, and its shape the neighbours' arrangement, so it is a fingerprint of the site that needs no long-range order. An electron-loss spectrum at small angles has the same shape.

The hole pulls those states down, so it is put in. For each absorbing site a supercell is converged in r²SCAN at a cutoff of 450 eV, with the atoms held and one electron taken from that atom's 1s shell. With that density held, many more bands are found on a mesh at least as fine, and VASP sums the dipole transitions into the imaginary permittivity ε₂. It prints that multiplied by the factor CH_AMPLIFICATION, and the cross-section is σ = ωε₂V/c, with V the supercell's volume.

A transition's energy is the cost of making the hole, plus the empty level's own energy, which in a metal is counted from the Fermi level. That holds a constant of the absorber's PAW file, so only differences between crystals have meaning. The absorbing atom can have a fuller PAW file than the others, with its hole or without, so one supercell's energy and count of electrons can differ from one absorbing element to the next. The holes are made on sites that are picked to differ in the ground state's core levels and in neighbours, and each stands for the sites that are most like it in both. Quadrupole transitions, spin–orbit coupling, vibrations, multiplets and the hole's lifetime are left out.

Polymorph S15 has the space group P1 and 60 atoms in its cell. Taken as metals: Zn2Au.

For reference, H2, Cs2ZnH4, Rb2ZnH4 and Zn2Au are relaxed in the same way and put through the same calculation. They made up the lowest mixture of competing phases at 0 K in the learned potential of the structure search. DFT may favour another mixture, so a sample that split could hold other phases, with other spectra.

### CsRbZn3AuH9, polymorph S15

Within 0.02 Å its space group is P1, and its cell of 60 atoms has these vectors in Å, which fix x, y and z: a₁ = (7.0762, 0.0077, -0.0127); a₂ = (-0.4307, 7.7908, 0.0282); a₃ = (-2.3427, -0.7036, 17.6972). Each atom's number in VASP's tables for this cell (a supercell has its own), its site and its fractional coordinates are:

(This output is printed above, under “Field gradients at the nuclei of CsRbZn3AuH9, polymorph S15”.)

(This table is printed above, under “NMR shieldings of CsRbZn3AuH9, polymorph S15”.)

Its holes are made in a supercell of 120 atoms, in which a hole's images lie at least 10.2 Å away. The electron leaves the cell, whose charge a uniform background cancels.

With this electronic permittivity, from r²SCAN for independent particles, the images' energy is 0.138 eV.

```
  frequency dependent      REAL DIELECTRIC FUNCTION (independent particle, no local field effects) density-density
     E(ev)        X           Y           Z
  ------------------------------------------------
    0.000000    3.964349   23.372405    4.516375
```

Only the diagonal is shown and used.

A hole in Zn5's 1s shell, on a 2×2×2 mesh. The hole pulls an empty level down to the valence top or below it, and the gap, which is negative if an empty level of one spin lies under a filled one of the other, goes from 0.81 to 0.06 eV. Electrons flow into that level, and the charge may spread. The settings with the hole are below, and then the last cycles without it and with it.

```
ENCUT = 450
LREAL = Auto
NBANDS = 306
ISMEAR = 0
SIGMA = 0.03
METAGGA = R2SCAN
ICORELEVEL = 2
CLNT = 2
CLN = 1
CLL = 0
CLZ = 1
NELECT = 576.0

       N       E                     dE             d eps       ncg     rms          rms(c)
DAV:   8    -0.119563369104E+04   -0.26481E-03   -0.12000E-03  5625   0.207E-01    0.512E-02
DAV:   9    -0.119563368452E+04    0.65191E-05   -0.31556E-04  3945   0.119E-01
   1 F= -.11956337E+04 E0= -.11956337E+04  d E =-.422714E-12
the core state eigenenergies are
  73-  1s  -9585.0533  2s  -1175.2357  2p  -1022.1538  3s   -133.7442  3p    -87.1198

       N       E                     dE             d eps       ncg     rms          rms(c)
DAV:  12    -0.129069739242E+04   -0.42956E-03   -0.96146E-03  5640   0.273E-01    0.128E-01
DAV:  13    -0.129069733795E+04    0.54465E-04   -0.50635E-04  4590   0.121E-01
   1 F= -.12906973E+04 E0= -.12906962E+04  d E =-.228494E-02
```

The transitions use 1380 bands on a 3×3×2 mesh, and are amplified 4e+06 times. These are VASP's rows round the strongest, with the energy in eV on its own scale and ε₂ along xx, yy and zz, cut of the off-diagonal columns, which aren't used:

```
   9526.432046517042      0.127920898813      0.265109358242      0.206371054907
   9526.456242674400      0.094513453443      0.295348404025      0.145030029592
   9526.480438831757      0.061866158091      0.256724454809      0.092007345949
   9526.504634989114      0.040690357719      0.228377714618      0.074096320658
   9526.528831146472      0.044815212251      0.327907196608      0.111706172949
   9526.553027303829      0.068879105624      0.510293556364      0.178090840639
   9526.577223461185      0.084592802275      0.574689924941      0.200265072609
   9526.601419618542      0.078225971395      0.436446470026      0.152299329056
   9526.625615775900      0.069490575059      0.236579971173      0.094317415712
   9526.649811933257      0.076770912133      0.117167306664      0.084568372898
   9526.674008090615      0.091343020825      0.085518170996      0.115582401820
   9526.698204247972      0.091272134877      0.090560822571      0.140015083280
   9526.722400405330      0.068486638344      0.087585415589      0.131033392367
```

In the strongest row the mean of xx, yy and zz is 0.287, so before any further broadening σ = 9526.6 eV × (0.287/4e+06) × 1951 Å³/(ħc = 1973.3 eV Å) = 0.0675 Mb, as 1 Å² is 100 Mb. The table's scale differs from the bands' by a constant, and on theirs that row is at 1.63 eV.

With the PAW file's arbitrary constant, the hole changes the energy by (-1290.696) − (-1195.634) = -95.063 eV, and the lowest empty level is at 1.087 eV. So on the scale with that constant, which isn't the photon's energy, the transitions begin at -93.976 eV. This site stands for Zn4, Zn5.

A hole in Zn7's 1s shell, on a 2×2×2 mesh. The hole pulls an empty level down to the valence top or below it, and the gap, which is negative if an empty level of one spin lies under a filled one of the other, goes from 0.81 to 0.07 eV. Electrons flow into that level, and the charge may spread. The settings with the hole are below, and then the last cycles without it and with it.

```
ENCUT = 450
LREAL = Auto
NBANDS = 306
ISMEAR = 0
SIGMA = 0.03
METAGGA = R2SCAN
ICORELEVEL = 2
CLNT = 2
CLN = 1
CLL = 0
CLZ = 1
NELECT = 576.0

       N       E                     dE             d eps       ncg     rms          rms(c)
DAV:   8    -0.119563371996E+04   -0.26517E-03   -0.11736E-03  5655   0.208E-01    0.495E-02
DAV:   9    -0.119563371783E+04    0.21256E-05   -0.29515E-04  3915   0.116E-01
   1 F= -.11956337E+04 E0= -.11956337E+04  d E =-.504406E-13
the core state eigenenergies are
  73-  1s  -9585.2537  2s  -1175.4581  2p  -1022.3745  3s   -133.9563  3p    -87.3315

       N       E                     dE             d eps       ncg     rms          rms(c)
DAV:  13    -0.129048135761E+04   -0.49275E-03   -0.67491E-03  5565   0.250E-01    0.132E-01
DAV:  14    -0.129048134991E+04    0.76926E-05   -0.23765E-04  3390   0.930E-02
   1 F= -.12904813E+04 E0= -.12904804E+04  d E =-.198542E-02
```

The transitions use 1380 bands on a 3×3×2 mesh, and are amplified 4e+06 times. These are VASP's rows round the strongest, with the energy in eV on its own scale and ε₂ along xx, yy and zz, cut of the off-diagonal columns, which aren't used:

```
   9526.435175999944      0.000388935263      0.001915500564      0.001409394567
   9526.459378375204      0.000498427872      0.008507562653      0.003024316600
   9526.483580750464      0.002555537761      0.046552520492      0.015818045565
   9526.507783125722      0.009246158944      0.170472636612      0.055690969874
   9526.531985500982      0.022835215986      0.428686468145      0.131224324435
   9526.556187876242      0.040007542171      0.768414790963      0.215253227805
   9526.580390251502      0.050768610707      0.996289635158      0.254361390012
   9526.604592626762      0.046000256426      0.915894747537      0.217484369938
   9526.628795002021      0.028673499956      0.574593974809      0.130724751962
   9526.652997377281      0.011865781768      0.237801869839      0.053102232383
   9526.677199752541      0.003265344013      0.064439748898      0.014301538831
   9526.701402127801      0.001074730604      0.016374294886      0.003508627260
   9526.725604503061      0.002155180763      0.020154958909      0.004616592176
```

In the strongest row the mean of xx, yy and zz is 0.434, so before any further broadening σ = 9526.6 eV × (0.434/4e+06) × 1951 Å³/(ħc = 1973.3 eV Å) = 0.102 Mb, as 1 Å² is 100 Mb. The table's scale differs from the bands' by a constant, and on theirs that row is at 1.64 eV.

With the PAW file's arbitrary constant, the hole changes the energy by (-1290.480) − (-1195.634) = -94.847 eV, and the lowest empty level is at 1.083 eV. So on the scale with that constant, which isn't the photon's energy, the transitions begin at -93.764 eV. This site stands for Zn1, Zn2, Zn6, Zn7, Zn9.

A hole in Zn11's 1s shell, on a 2×2×2 mesh. The hole pulls an empty level down to the valence top or below it, and the gap, which is negative if an empty level of one spin lies under a filled one of the other, goes from 0.81 to 0.06 eV. Electrons flow into that level, and the charge may spread. The settings with the hole are below, and then the last cycles without it and with it.

```
ENCUT = 450
LREAL = Auto
NBANDS = 306
ISMEAR = 0
SIGMA = 0.03
METAGGA = R2SCAN
ICORELEVEL = 2
CLNT = 2
CLN = 1
CLL = 0
CLZ = 1
NELECT = 576.0

       N       E                     dE             d eps       ncg     rms          rms(c)
DAV:   8    -0.119563386232E+04   -0.20698E-03   -0.99714E-04  5685   0.189E-01    0.455E-02
DAV:   9    -0.119563387902E+04   -0.16699E-04   -0.36482E-04  4365   0.117E-01
   1 F= -.11956339E+04 E0= -.11956339E+04  d E =-.167387E-12
the core state eigenenergies are
  73-  1s  -9584.9900  2s  -1175.1741  2p  -1022.0922  3s   -133.6813  3p    -87.0570

       N       E                     dE             d eps       ncg     rms          rms(c)
DAV:  12    -0.129076755169E+04   -0.27477E-03   -0.82896E-03  5925   0.268E-01    0.114E-01
DAV:  13    -0.129076755443E+04   -0.27397E-05   -0.78520E-04  4635   0.116E-01
   1 F= -.12907676E+04 E0= -.12907662E+04  d E =-.278653E-02
```

The transitions use 1380 bands on a 3×3×2 mesh, and are amplified 4e+06 times. These are VASP's rows round the strongest, with the energy in eV on its own scale and ε₂ along xx, yy and zz, cut of the off-diagonal columns, which aren't used:

```
   9526.378926186133      0.019225967928      0.038132039477      0.029301998241
   9526.403134504260      0.052320850982      0.105830180402      0.078112565474
   9526.427342822388      0.098496733369      0.207924427436      0.143096029984
   9526.451551140515      0.134415920466      0.313489660037      0.189298671257
   9526.475759458643      0.145953753053      0.410606876459      0.198469872099
   9526.499967776768      0.148326065341      0.504430619425      0.192465929685
   9526.524176094896      0.152834611569      0.549380818778      0.187595292161
   9526.548384413023      0.142887556720      0.521626070199      0.168303791877
   9526.572592731151      0.111083454699      0.494763868530      0.132007002863
   9526.596801049278      0.072642347826      0.472561311901      0.096133900299
   9526.621009367404      0.039839808912      0.368163965599      0.065239345944
   9526.645217685531      0.018533111510      0.201376127723      0.043224170327
   9526.669426003658      0.012825008671      0.074048484321      0.048726734553
```

In the strongest row the mean of xx, yy and zz is 0.297, so before any further broadening σ = 9526.5 eV × (0.297/4e+06) × 1951 Å³/(ħc = 1973.3 eV Å) = 0.0698 Mb, as 1 Å² is 100 Mb. The table's scale differs from the bands' by a constant, and on theirs that row is at 1.58 eV.

With the PAW file's arbitrary constant, the hole changes the energy by (-1290.766) − (-1195.634) = -95.132 eV, and the lowest empty level is at 1.079 eV. So on the scale with that constant, which isn't the photon's energy, the transitions begin at -94.053 eV. This site stands for Zn3, Zn11.

A hole in Zn12's 1s shell, on a 2×2×2 mesh. The settings with the hole are below, and then the last cycles without it and with it.

```
ENCUT = 450
LREAL = Auto
NBANDS = 306
ISMEAR = 0
SIGMA = 0.03
METAGGA = R2SCAN
ICORELEVEL = 2
CLNT = 2
CLN = 1
CLL = 0
CLZ = 1
NELECT = 576.0

       N       E                     dE             d eps       ncg     rms          rms(c)
DAV:   8    -0.119563201801E+04   -0.23889E-03   -0.12160E-03  5580   0.221E-01    0.520E-02
DAV:   9    -0.119563202097E+04   -0.29602E-05   -0.38747E-04  4380   0.119E-01
   1 F= -.11956320E+04 E0= -.11956320E+04  d E =-.132843E-12
the core state eigenenergies are
  73-  1s  -9585.2035  2s  -1175.4113  2p  -1022.3275  3s   -133.9011  3p    -87.2755

       N       E                     dE             d eps       ncg     rms          rms(c)
DAV:  15    -0.129044139408E+04   -0.63057E-04   -0.13968E-03  5595   0.150E-01    0.586E-02
DAV:  16    -0.129044139092E+04    0.31550E-05   -0.16383E-04  3150   0.866E-02
   1 F= -.12904414E+04 E0= -.12904414E+04  d E =-.815848E-04
```

The transitions use 1380 bands on a 3×3×2 mesh, and are amplified 4e+06 times. These are VASP's rows round the strongest, with the energy in eV on its own scale and ε₂ along xx, yy and zz, cut of the off-diagonal columns, which aren't used:

```
   9526.278255766856      0.000209446922      0.000210508995      0.001389700889
   9526.302462144518      0.000300017050      0.000519484569      0.012332664216
   9526.326668522181      0.001721408476      0.002812088852      0.070922626438
   9526.350874899841      0.006590480131      0.009857191120      0.260588747351
   9526.375081277503      0.016125918747      0.021988299712      0.615993302845
   9526.399287655164      0.025489206617      0.031680287190      0.954551638769
   9526.423494032826      0.027251698765      0.031357863488      1.030533540087
   9526.447700410488      0.023291224468      0.026899571488      0.919393675151
   9526.471906788149      0.022098076265      0.029423996100      0.862719859747
   9526.496113165811      0.024324964585      0.037021129666      0.842660005771
   9526.520319543473      0.022830113094      0.037089997381      0.692182907888
   9526.544525921134      0.015156339970      0.025419720030      0.416089873078
   9526.568732298796      0.007176250276      0.012589538190      0.171517195545
```

In the strongest row the mean of xx, yy and zz is 0.363, so before any further broadening σ = 9526.4 eV × (0.363/4e+06) × 1951 Å³/(ħc = 1973.3 eV Å) = 0.0855 Mb, as 1 Å² is 100 Mb. The table's scale differs from the bands' by a constant, and on theirs that row is at 1.48 eV.

With the PAW file's arbitrary constant, the hole changes the energy by (-1290.441) − (-1195.632) = -94.809 eV, and the lowest empty level is at 1.163 eV. So on the scale with that constant, which isn't the photon's energy, the transitions begin at -93.646 eV. This site stands for Zn8, Zn10, Zn12.

A hole in Rb1's 1s shell, on a 2×2×2 mesh. The hole pulls an empty level down to the valence top or below it, and the gap, which is negative if an empty level of one spin lies under a filled one of the other, goes from 0.81 to 0.04 eV. Electrons flow into that level, and the charge may spread. The settings with the hole are below, and then the last cycles without it and with it.

```
ENCUT = 450
LREAL = Auto
NBANDS = 307
ISMEAR = 0
SIGMA = 0.03
NELECT = 578.0
METAGGA = R2SCAN
ICORELEVEL = 2
CLNT = 3
CLN = 1
CLL = 0
CLZ = 1

       N       E                     dE             d eps       ncg     rms          rms(c)
DAV:   8    -0.119791886732E+04   -0.24524E-03   -0.34516E-03  5580   0.217E-01    0.120E-01
DAV:   9    -0.119791883359E+04    0.33730E-04   -0.19281E-04  3510   0.986E-02
   1 F= -.11979188E+04 E0= -.11979188E+04  d E =-.124698E-11
the core state eigenenergies are
  97-  1s -15109.8611  2s  -2031.9278  2p  -1805.6172  3s   -305.7930  3p   -231.9278
       3d   -109.3483

       N       E                     dE             d eps       ncg     rms          rms(c)
DAV:  24    -0.925548271682E+03   -0.20646E-03   -0.10230E-03  5550   0.112E-01    0.254E-01
DAV:  25    -0.925548208354E+03    0.63329E-04   -0.23451E-04  3720   0.747E-02
   1 F= -.92554821E+03 E0= -.92554570E+03  d E =-.501203E-02
```

The transitions use 1380 bands on a 3×3×2 mesh, and are amplified 9e+06 times. These are VASP's rows round the strongest, with the energy in eV on its own scale and ε₂ along xx, yy and zz, cut of the off-diagonal columns, which aren't used:

```
  15034.701145464280      0.003156341713      0.000328720390      0.002814190812
  15034.725902689494      0.010634458160      0.000173715548      0.001665680879
  15034.750659914705      0.048517475962      0.000551860259      0.004906398375
  15034.775417139919      0.148980410065      0.001586028480      0.014803479779
  15034.800174365131      0.313391767736      0.003033656586      0.031181072942
  15034.824931590345      0.473635966700      0.004049523843      0.047177314716
  15034.849688815557      0.534493658791      0.004147660166      0.052876903128
  15034.874446040771      0.482648904116      0.003851714707      0.046319181459
  15034.899203265983      0.407075056033      0.003746118949      0.037104104239
  15034.923960491196      0.350829269590      0.003373086581      0.031781627417
  15034.948717716408      0.276480341352      0.002265545434      0.026873532444
  15034.973474941622      0.176609285067      0.001041891273      0.018906468965
  15034.998232166834      0.084914235150      0.000339461500      0.009804660191
```

In the strongest row the mean of xx, yy and zz is 0.197, so before any further broadening σ = 15034.8 eV × (0.197/9e+06) × 1951 Å³/(ħc = 1973.3 eV Å) = 0.0326 Mb, as 1 Å² is 100 Mb. The table's scale differs from the bands' by a constant, and on theirs that row is at 1.56 eV.

With the PAW file's arbitrary constant, the hole changes the energy by (-925.546) − (-1197.919) = 272.373 eV, and the lowest empty level is at 1.157 eV. So on the scale with that constant, which isn't the photon's energy, the transitions begin at 273.531 eV. This site stands for Rb1.

A hole in Rb2's 1s shell, on a 2×2×2 mesh. The settings with the hole are below, and then the last cycles without it and with it.

```
ENCUT = 450
LREAL = Auto
NBANDS = 307
ISMEAR = 0
SIGMA = 0.03
NELECT = 578.0
METAGGA = R2SCAN
ICORELEVEL = 2
CLNT = 3
CLN = 1
CLL = 0
CLZ = 1

       N       E                     dE             d eps       ncg     rms          rms(c)
DAV:   8    -0.119791789952E+04   -0.22941E-03   -0.28966E-03  5535   0.200E-01    0.126E-01
DAV:   9    -0.119791788472E+04    0.14802E-04   -0.41373E-04  4065   0.125E-01
   1 F= -.11979179E+04 E0= -.11979179E+04  d E =-.169961E-13
the core state eigenenergies are
  97-  1s -15109.6832  2s  -2031.7514  2p  -1805.4406  3s   -305.6191  3p   -231.7540
       3d   -109.1746

       N       E                     dE             d eps       ncg     rms          rms(c)
DAV:  23    -0.925781229609E+03    0.28013E-03   -0.10199E-03  5745   0.177E-01    0.599E-01
DAV:  24    -0.925781246447E+03   -0.16837E-04   -0.60499E-04  4800   0.709E-02
   1 F= -.92578125E+03 E0= -.92578125E+03  d E =-.935706E-19
```

The transitions use 1380 bands on a 3×3×2 mesh, and are amplified 9e+06 times. These are VASP's rows round the strongest, with the energy in eV on its own scale and ε₂ along xx, yy and zz, cut of the off-diagonal columns, which aren't used:

```
  15037.695114571914      0.166230540105      0.157013210453      0.085927131836
  15037.719867299085      0.152142311180      0.148048991344      0.090628619611
  15037.744620026258      0.150421002643      0.144448899717      0.092415126949
  15037.769372753432      0.181670714890      0.141888022574      0.095770936039
  15037.794125480605      0.232630049071      0.134023733622      0.110242610499
  15037.818878207778      0.272002526812      0.127575361622      0.134176564033
  15037.843630934949      0.277495226055      0.123645258763      0.148775001978
  15037.868383662122      0.247350082158      0.118688391908      0.144631019133
  15037.893136389295      0.200861106700      0.117799940262      0.137620722374
  15037.917889116468      0.164489497389      0.126647946225      0.139692456606
  15037.942641843641      0.150383999415      0.140754853245      0.139010585206
  15037.967394570813      0.152022919569      0.148248697923      0.124676652101
  15037.992147297986      0.160119486009      0.147719836426      0.104017438728
```

In the strongest row the mean of xx, yy and zz is 0.183, so before any further broadening σ = 15037.8 eV × (0.183/9e+06) × 1951 Å³/(ħc = 1973.3 eV Å) = 0.0303 Mb, as 1 Å² is 100 Mb. The table's scale differs from the bands' by a constant, and on theirs that row is at 4.56 eV.

With the PAW file's arbitrary constant, the hole changes the energy by (-925.781) − (-1197.918) = 272.137 eV, and the lowest empty level is at 1.576 eV. So on the scale with that constant, which isn't the photon's energy, the transitions begin at 273.712 eV. This site stands for Rb2.

A hole in Rb3's 1s shell, on a 2×2×2 mesh. The hole pulls an empty level down to the valence top or below it, and the gap, which is negative if an empty level of one spin lies under a filled one of the other, goes from 0.81 to 0.06 eV. Electrons flow into that level, and the charge may spread. The settings with the hole are below, and then the last cycles without it and with it.

```
ENCUT = 450
LREAL = Auto
NBANDS = 307
ISMEAR = 0
SIGMA = 0.03
NELECT = 578.0
METAGGA = R2SCAN
ICORELEVEL = 2
CLNT = 3
CLN = 1
CLL = 0
CLZ = 1

       N       E                     dE             d eps       ncg     rms          rms(c)
DAV:   8    -0.119791905272E+04   -0.27557E-03   -0.32689E-03  5400   0.190E-01    0.116E-01
DAV:   9    -0.119791904100E+04    0.11721E-04   -0.21256E-04  3660   0.102E-01
   1 F= -.11979190E+04 E0= -.11979190E+04  d E =-.986023E-14
the core state eigenenergies are
  97-  1s -15109.8516  2s  -2031.9183  2p  -1805.6077  3s   -305.7836  3p   -231.9184
       3d   -109.3389

       N       E                     dE             d eps       ncg     rms          rms(c)
DAV:   4    -0.925553784387E+03    0.41672E-04   -0.29883E-04  3735   0.517E-02    0.783E-02
DAV:   5    -0.925553692691E+03    0.91696E-04   -0.43785E-05  2970   0.393E-02
   1 F= -.92555369E+03 E0= -.92555237E+03  d E =-.263954E-02
```

The transitions use 1380 bands on a 3×3×2 mesh, and are amplified 9e+06 times. These are VASP's rows round the strongest, with the energy in eV on its own scale and ε₂ along xx, yy and zz, cut of the off-diagonal columns, which aren't used:

```
  15034.711234180610      0.002428039412      0.000144198534      0.001237938880
  15034.735991164489      0.011319804179      0.000172270517      0.001678729557
  15034.760748148368      0.050256489192      0.000695304056      0.006657817357
  15034.785505132248      0.147081862081      0.001933282762      0.019300877726
  15034.810262116127      0.296617435849      0.003600860890      0.038436048092
  15034.835019100006      0.437901150110      0.004870682571      0.055558401490
  15034.859776083884      0.495245923946      0.005355603505      0.060776485214
  15034.884533067763      0.455520969705      0.005452820668      0.052897732782
  15034.909290051643      0.388303450904      0.005495885260      0.042211822629
  15034.934047035522      0.332117723027      0.004852226446      0.036095108475
  15034.958804019401      0.260343899364      0.003122056271      0.031146370670
  15034.983561003281      0.168602443503      0.001332419751      0.022880158343
  15035.008317987160      0.083781420680      0.000383806565      0.012502850236
```

In the strongest row the mean of xx, yy and zz is 0.187, so before any further broadening σ = 15034.9 eV × (0.187/9e+06) × 1951 Å³/(ħc = 1973.3 eV Å) = 0.0309 Mb, as 1 Å² is 100 Mb. The table's scale differs from the bands' by a constant, and on theirs that row is at 1.57 eV.

With the PAW file's arbitrary constant, the hole changes the energy by (-925.552) − (-1197.919) = 272.367 eV, and the lowest empty level is at 1.173 eV. So on the scale with that constant, which isn't the photon's energy, the transitions begin at 273.540 eV. This site stands for Rb3.

A hole in Rb4's 1s shell, on a 2×2×2 mesh. The settings with the hole are below, and then the last cycles without it and with it.

```
ENCUT = 450
LREAL = Auto
NBANDS = 307
ISMEAR = 0
SIGMA = 0.03
NELECT = 578.0
METAGGA = R2SCAN
ICORELEVEL = 2
CLNT = 3
CLN = 1
CLL = 0
CLZ = 1

       N       E                     dE             d eps       ncg     rms          rms(c)
DAV:   8    -0.119791703626E+04   -0.35898E-03   -0.40469E-03  5715   0.227E-01    0.125E-01
DAV:   9    -0.119791697218E+04    0.64077E-04   -0.58156E-04  4080   0.143E-01
   1 F= -.11979170E+04 E0= -.11979170E+04  d E =-.223065E-12
the core state eigenenergies are
  97-  1s -15109.7647  2s  -2031.8325  2p  -1805.5217  3s   -305.6989  3p   -231.8338
       3d   -109.2543

       N       E                     dE             d eps       ncg     rms          rms(c)
DAV:  23    -0.925708429438E+03    0.33044E-03   -0.16361E-03  6120   0.215E-01    0.184E-01
DAV:  24    -0.925708524730E+03   -0.95291E-04   -0.71558E-04  4935   0.858E-02
   1 F= -.92570852E+03 E0= -.92570852E+03  d E =-.974315E-30
```

The transitions use 1380 bands on a 3×3×2 mesh, and are amplified 9e+06 times. These are VASP's rows round the strongest, with the energy in eV on its own scale and ε₂ along xx, yy and zz, cut of the off-diagonal columns, which aren't used:

```
  15037.608196985389      0.165107044426      0.074902657230      0.122340024714
  15037.632950317518      0.188346782248      0.085820157342      0.140483226588
  15037.657703649647      0.198765341101      0.119004658653      0.150627872659
  15037.682456981776      0.192827837659      0.160073502616      0.156176750979
  15037.707210313905      0.182461417153      0.183556294942      0.163824871823
  15037.731963646032      0.181931023664      0.183042439599      0.173850506929
  15037.756716978161      0.190293343871      0.169753571872      0.179306623778
  15037.781470310290      0.195476169927      0.149006533378      0.178909224025
  15037.806223642419      0.192466235637      0.129006741600      0.185659370618
  15037.830976974548      0.186365717461      0.120866889527      0.196452049680
  15037.855730306675      0.183533326906      0.126240819246      0.193637237195
  15037.880483638804      0.180162555771      0.137455236096      0.180360881526
  15037.905236970933      0.172120196097      0.144401729680      0.162783572505
```

In the strongest row the mean of xx, yy and zz is 0.18, so before any further broadening σ = 15037.8 eV × (0.18/9e+06) × 1951 Å³/(ħc = 1973.3 eV Å) = 0.0297 Mb, as 1 Å² is 100 Mb. The table's scale differs from the bands' by a constant, and on theirs that row is at 4.47 eV.

With the PAW file's arbitrary constant, the hole changes the energy by (-925.709) − (-1197.917) = 272.208 eV, and the lowest empty level is at 1.557 eV. So on the scale with that constant, which isn't the photon's energy, the transitions begin at 273.765 eV. This site stands for Rb4.

A hole in Cs1's 1s shell, on a 2×2×2 mesh. The settings with the hole are below, and then the last cycles without it and with it.

```
ENCUT = 450
LREAL = Auto
NBANDS = 306
ISMEAR = 0
SIGMA = 0.03
METAGGA = R2SCAN
ICORELEVEL = 2
CLNT = 4
CLN = 1
CLL = 0
CLZ = 1
NELECT = 576.0

       N       E                     dE             d eps       ncg     rms          rms(c)
DAV:   8    -0.119732214194E+04   -0.18774E-03   -0.12550E-03  5580   0.240E-01    0.488E-02
DAV:   9    -0.119732217698E+04   -0.35032E-04   -0.40222E-04  4545   0.962E-02
   1 F= -.11973222E+04 E0= -.11973222E+04  d E =-.187610E-12
the core state eigenenergies are
 105-  1s -35919.0864  2s  -5659.1680  2p  -5082.8046  3s  -1185.0410  3p   -998.3920
       3d   -724.7584  4s   -225.4065  4p   -165.1349  4d    -76.8370

       N       E                     dE             d eps       ncg     rms          rms(c)
DAV:  22    -0.615045495649E+03   -0.97958E-04   -0.13209E-03  5235   0.945E-02    0.462E-01
DAV:  23    -0.615045441442E+03    0.54207E-04   -0.95817E-05  3270   0.126E-01
   1 F= -.61504544E+03 E0= -.61504544E+03  d E =-.254341E-05
```

The transitions use 1380 bands on a 3×3×2 mesh, and are amplified 5e+07 times. These are VASP's rows round the strongest, with the energy in eV on its own scale and ε₂ along xx, yy and zz, cut of the off-diagonal columns, which aren't used:

```
  35803.260952383738      0.108908087837      0.113567998354      0.073800049865
  35803.285743655448      0.130897954885      0.101811633285      0.085630576267
  35803.310534927150      0.165550901951      0.106436002721      0.100160931198
  35803.335326198852      0.185015556618      0.123214376201      0.103501572354
  35803.360117470555      0.180320098609      0.139786826206      0.099116452942
  35803.384908742257      0.166476841432      0.146396438131      0.106425509100
  35803.409700013966      0.149841879319      0.142599170939      0.127655500813
  35803.434491285669      0.129448744653      0.130884924279      0.146407092916
  35803.459282557371      0.118350384375      0.116152715900      0.155499056741
  35803.484073829073      0.123278369945      0.103455871005      0.152672682220
  35803.508865100783      0.130275638374      0.091361823530      0.130880048976
  35803.533656372485      0.134435602651      0.083529408980      0.098540635468
  35803.558447644187      0.141928975127      0.088147431970      0.078574297751
```

In the strongest row the mean of xx, yy and zz is 0.14, so before any further broadening σ = 35803.4 eV × (0.14/5e+07) × 1951 Å³/(ħc = 1973.3 eV Å) = 0.00991 Mb, as 1 Å² is 100 Mb. The table's scale differs from the bands' by a constant, and on theirs that row is at 12.80 eV.

With the PAW file's arbitrary constant, the hole changes the energy by (-615.045) − (-1197.322) = 582.277 eV, and the lowest empty level is at 1.252 eV. So on the scale with that constant, which isn't the photon's energy, the transitions begin at 583.529 eV. This site stands for Cs1.

A hole in Cs2's 1s shell, on a 2×2×2 mesh. The settings with the hole are below, and then the last cycles without it and with it.

```
ENCUT = 450
LREAL = Auto
NBANDS = 306
ISMEAR = 0
SIGMA = 0.03
METAGGA = R2SCAN
ICORELEVEL = 2
CLNT = 4
CLN = 1
CLL = 0
CLZ = 1
NELECT = 576.0

       N       E                     dE             d eps       ncg     rms          rms(c)
DAV:   8    -0.119731993918E+04   -0.26661E-03   -0.13975E-03  5490   0.219E-01    0.557E-02
DAV:   9    -0.119731991416E+04    0.25014E-04   -0.40579E-04  4260   0.126E-01
   1 F= -.11973199E+04 E0= -.11973199E+04  d E =-.145079E-13
the core state eigenenergies are
 105-  1s -35919.1380  2s  -5659.2217  2p  -5082.8580  3s  -1185.0969  3p   -998.4478
       3d   -724.8141  4s   -225.4657  4p   -165.1944  4d    -76.8973

       N       E                     dE             d eps       ncg     rms          rms(c)
DAV:   4    -0.615038364926E+03    0.28586E-04   -0.47404E-05  2880   0.114E-01    0.129E-02
DAV:   5    -0.615038367059E+03   -0.21325E-05   -0.24702E-05  2880   0.101E-02
   1 F= -.61503837E+03 E0= -.61503837E+03  d E =-.275424E-20
```

The transitions use 1380 bands on a 3×3×2 mesh, and are amplified 5e+07 times. These are VASP's rows round the strongest, with the energy in eV on its own scale and ε₂ along xx, yy and zz, cut of the off-diagonal columns, which aren't used:

```
  35795.183274159594      0.128347044296      0.135117690488      0.141031903570
  35795.208064774881      0.147888663381      0.124328950038      0.152008389357
  35795.232855390168      0.157992148198      0.109300092514      0.148710483554
  35795.257646005462      0.155887563058      0.094429799619      0.137622368129
  35795.282436620750      0.155978817444      0.092636735077      0.128606174499
  35795.307227236037      0.171396040923      0.106281954057      0.127671954179
  35795.332017851324      0.189883667910      0.121165238533      0.127452704467
  35795.356808466611      0.186706058309      0.120903512872      0.115087875914
  35795.381599081906      0.161253563285      0.107194513059      0.097000089925
  35795.406389697193      0.134424369506      0.094608198346      0.088015817851
  35795.431180312480      0.120628271473      0.091439352302      0.084564891087
  35795.455970927767      0.121028099827      0.094514425928      0.078426591404
  35795.480761543062      0.129317814219      0.098278528196      0.073758541823
```

In the strongest row the mean of xx, yy and zz is 0.146, so before any further broadening σ = 35795.3 eV × (0.146/5e+07) × 1951 Å³/(ħc = 1973.3 eV Å) = 0.0103 Mb, as 1 Å² is 100 Mb. The table's scale differs from the bands' by a constant, and on theirs that row is at 4.72 eV.

With the PAW file's arbitrary constant, the hole changes the energy by (-615.038) − (-1197.320) = 582.282 eV, and the lowest empty level is at 1.519 eV. So on the scale with that constant, which isn't the photon's energy, the transitions begin at 583.801 eV. This site stands for Cs2.

A hole in Cs3's 1s shell, on a 2×2×2 mesh. The settings with the hole are below, and then the last cycles without it and with it.

```
ENCUT = 450
LREAL = Auto
NBANDS = 306
ISMEAR = 0
SIGMA = 0.03
METAGGA = R2SCAN
ICORELEVEL = 2
CLNT = 4
CLN = 1
CLL = 0
CLZ = 1
NELECT = 576.0

       N       E                     dE             d eps       ncg     rms          rms(c)
DAV:   8    -0.119732217273E+04   -0.19840E-03   -0.12487E-03  5490   0.235E-01    0.487E-02
DAV:   9    -0.119732219624E+04   -0.23511E-04   -0.39360E-04  4455   0.945E-02
   1 F= -.11973222E+04 E0= -.11973222E+04  d E =-.143155E-13
the core state eigenenergies are
 105-  1s -35919.1085  2s  -5659.1901  2p  -5082.8267  3s  -1185.0632  3p   -998.4142
       3d   -724.7806  4s   -225.4289  4p   -165.1573  4d    -76.8594

       N       E                     dE             d eps       ncg     rms          rms(c)
DAV:  20    -0.615027187563E+03    0.14560E-03   -0.24562E-03  5475   0.147E-01    0.460E-01
DAV:  21    -0.615027100258E+03    0.87305E-04   -0.37030E-04  4560   0.798E-02
   1 F= -.61502710E+03 E0= -.61502710E+03  d E =-.346676E-05
```

The transitions use 1380 bands on a 3×3×2 mesh, and are amplified 5e+07 times. These are VASP's rows round the strongest, with the energy in eV on its own scale and ε₂ along xx, yy and zz, cut of the off-diagonal columns, which aren't used:

```
  35804.228386226503      0.113689923950      0.080709872688      0.111283094588
  35804.253177331098      0.105494689133      0.077613643829      0.120476678789
  35804.277968435694      0.101921333706      0.083444900191      0.134210655649
  35804.302759540289      0.107589503435      0.096396308799      0.149928576041
  35804.327550644884      0.118501031777      0.111763326269      0.156996799514
  35804.352341749480      0.128422705364      0.133635315311      0.151436396207
  35804.377132854075      0.127414868168      0.158759494690      0.141526354930
  35804.401923958671      0.114666084957      0.167072834953      0.134552914649
  35804.426715063266      0.103408101463      0.151522525440      0.128176250834
  35804.451506167861      0.100792101676      0.131970597245      0.118863295063
  35804.476297272457      0.102979640847      0.126162726759      0.110026229310
  35804.501088377052      0.105798335957      0.128631675240      0.104086342050
  35804.525879481647      0.105776972931      0.125027656995      0.098100532876
```

In the strongest row the mean of xx, yy and zz is 0.143, so before any further broadening σ = 35804.4 eV × (0.143/5e+07) × 1951 Å³/(ħc = 1973.3 eV Å) = 0.0101 Mb, as 1 Å² is 100 Mb. The table's scale differs from the bands' by a constant, and on theirs that row is at 13.76 eV.

With the PAW file's arbitrary constant, the hole changes the energy by (-615.027) − (-1197.322) = 582.295 eV, and the lowest empty level is at 1.241 eV. So on the scale with that constant, which isn't the photon's energy, the transitions begin at 583.536 eV. This site stands for Cs3.

A hole in Cs4's 1s shell, on a 2×2×2 mesh. The settings with the hole are below, and then the last cycles without it and with it.

```
ENCUT = 450
LREAL = Auto
NBANDS = 306
ISMEAR = 0
SIGMA = 0.03
METAGGA = R2SCAN
ICORELEVEL = 2
CLNT = 4
CLN = 1
CLL = 0
CLZ = 1
NELECT = 576.0

       N       E                     dE             d eps       ncg     rms          rms(c)
DAV:   8    -0.119732033765E+04   -0.24756E-03   -0.13753E-03  5460   0.222E-01    0.539E-02
DAV:   9    -0.119732032973E+04    0.79265E-05   -0.39184E-04  4290   0.118E-01
   1 F= -.11973203E+04 E0= -.11973203E+04  d E =-.308329E-13
the core state eigenenergies are
 105-  1s -35919.0675  2s  -5659.1514  2p  -5082.7878  3s  -1185.0273  3p   -998.3782
       3d   -724.7445  4s   -225.3973  4p   -165.1261  4d    -76.8293

       N       E                     dE             d eps       ncg     rms          rms(c)
DAV:  20    -0.615110210340E+03    0.59892E-03   -0.17532E-03  6375   0.190E-01    0.233E-01
DAV:  21    -0.615110102810E+03    0.10753E-03   -0.62161E-04  4965   0.165E-01
   1 F= -.61511010E+03 E0= -.61511010E+03  d E =-.599588E-26
```

The transitions use 1380 bands on a 3×3×2 mesh, and are amplified 5e+07 times. These are VASP's rows round the strongest, with the energy in eV on its own scale and ε₂ along xx, yy and zz, cut of the off-diagonal columns, which aren't used:

```
  35794.908079038949      0.108077675073      0.103142204670      0.062359083994
  35794.932869293945      0.126732193519      0.113338734386      0.061642810917
  35794.957659548942      0.137122162543      0.119163224341      0.062832603606
  35794.982449803931      0.134930282325      0.123013946215      0.067242756441
  35795.007240058927      0.133182983293      0.135343386056      0.076787873542
  35795.032030313923      0.144556895344      0.157001237715      0.090670138603
  35795.056820568912      0.151516190499      0.168457298056      0.095101081147
  35795.081610823909      0.142048809708      0.155776654133      0.082229286834
  35795.106401078898      0.131169568092      0.134650892555      0.066054995969
  35795.131191333894      0.125216747967      0.121215365343      0.060159149826
  35795.155981588890      0.120290590653      0.114824597031      0.062437653241
  35795.180771843879      0.123924963088      0.117096824421      0.066280005513
  35795.205562098876      0.144284189124      0.129922940811      0.071033771788
```

In the strongest row the mean of xx, yy and zz is 0.138, so before any further broadening σ = 35795.1 eV × (0.138/5e+07) × 1951 Å³/(ħc = 1973.3 eV Å) = 0.00979 Mb, as 1 Å² is 100 Mb. The table's scale differs from the bands' by a constant, and on theirs that row is at 4.44 eV.

With the PAW file's arbitrary constant, the hole changes the energy by (-615.110) − (-1197.320) = 582.210 eV, and the lowest empty level is at 1.532 eV. So on the scale with that constant, which isn't the photon's energy, the transitions begin at 583.742 eV. This site stands for Cs4.

### H2, a competing phase

It has no runs with a core hole.

### Cs2ZnH4, a competing phase

Within 0.02 Å its space group is Pnma, and its cell of 28 atoms has these vectors in Å, which fix x, y and z: a₁ = (0.0000, -6.2681, 0.0000); a₂ = (-8.4765, 0.0000, 0.0000); a₃ = (0.0000, 0.0000, -10.8620). Each atom's number in VASP's tables for this cell (a supercell has its own), its site and its fractional coordinates are:

(This output is printed above, under “NMR shieldings of CsRbZn3AuH9, polymorph S15”.)

(This table is printed above, under “NMR shieldings of CsRbZn3AuH9, polymorph S15”.)

Its holes are made in a supercell of 56 atoms, in which a hole's images lie at least 10.5 Å away. The electron leaves the cell, whose charge a uniform background cancels.

With this electronic permittivity, from r²SCAN for independent particles, the images' energy is 0.601 eV.

(This output is printed above, under “Core-level photoemission of CsRbZn3AuH9, polymorph S15”.)

A hole in Zn1's 1s shell, on a 2×2×2 mesh. The settings with the hole are below, and then the last cycles without it and with it.

```
ENCUT = 450
LREAL = Auto
NBANDS = 145
ISMEAR = 0
SIGMA = 0.03
METAGGA = R2SCAN
ICORELEVEL = 2
CLNT = 2
CLN = 1
CLL = 0
CLZ = 1
NELECT = 272.0

       N       E                     dE             d eps       ncg     rms          rms(c)
DAV:   7    -0.601053633267E+03   -0.10293E-03   -0.25357E-04  1680   0.105E-01    0.202E-02
DAV:   8    -0.601053626140E+03    0.71268E-05   -0.32133E-05  1170   0.413E-02
   1 F= -.60105363E+03 E0= -.60105363E+03  d E =-.559740E-13
the core state eigenenergies are
  33-  1s  -9584.0969  2s  -1174.3257  2p  -1021.2415  3s   -132.7444  3p    -86.1136

       N       E                     dE             d eps       ncg     rms          rms(c)
DAV:  14    -0.696950941930E+03    0.13956E-03   -0.12643E-04  1440   0.325E-02    0.409E-02
DAV:  15    -0.696950896930E+03    0.45000E-04   -0.30453E-04  1575   0.603E-02
   1 F= -.69695090E+03 E0= -.69695090E+03  d E =-.171320E-14
```

The transitions use 840 bands on a 3×3×3 mesh, and are amplified 4e+06 times. These are VASP's rows round the strongest, with the energy in eV on its own scale and ε₂ along xx, yy and zz, cut of the off-diagonal columns, which aren't used:

```
   9528.187729903000      0.089185088082      0.470093883090      0.221532589399
   9528.211988433370      0.160220185521      0.841417938557      0.398938689696
   9528.236246963739      0.282193619715      1.354439687000      0.663360809174
   9528.260505494110      0.455523769229      1.866452228470      0.980049499638
   9528.284764024480      0.628861256182      2.142577962418      1.216230456216
   9528.309022554849      0.787514252203      2.191784103146      1.320831976842
   9528.333281085219      0.927495053468      2.143942974614      1.336110697126
   9528.357539615590      0.934901240692      1.855273383815      1.199104439808
   9528.381798145960      0.733211980451      1.232884811578      0.887836886567
   9528.406056676329      0.475803189911      0.590885150737      0.636949863747
   9528.430315206699      0.364506923234      0.229483850173      0.659479605898
   9528.454573737070      0.385088995683      0.113299582065      0.835324623784
   9528.478832267439      0.388361151042      0.084596837449      0.894435838381
```

In the strongest row the mean of xx, yy and zz is 1.47, so before any further broadening σ = 9528.3 eV × (1.47/4e+06) × 1154 Å³/(ħc = 1973.3 eV Å) = 0.205 Mb, as 1 Å² is 100 Mb. The table's scale differs from the bands' by a constant, and on theirs that row is at 3.39 eV.

With the PAW file's arbitrary constant, the hole changes the energy by (-696.951) − (-601.054) = -95.897 eV, and the lowest empty level is at 3.248 eV. So on the scale with that constant, which isn't the photon's energy, the transitions begin at -92.649 eV. This site stands for Zn1.

A hole in Cs1's 1s shell, on a 2×2×2 mesh. The settings with the hole are below, and then the last cycles without it and with it.

```
ENCUT = 450
LREAL = Auto
NBANDS = 145
ISMEAR = 0
SIGMA = 0.03
METAGGA = R2SCAN
ICORELEVEL = 2
CLNT = 3
CLN = 1
CLL = 0
CLZ = 1
NELECT = 272.0

       N       E                     dE             d eps       ncg     rms          rms(c)
DAV:   7    -0.602745471154E+03   -0.67025E-04   -0.26832E-04  1755   0.102E-01    0.189E-02
DAV:   8    -0.602745461883E+03    0.92710E-05   -0.45266E-05  1170   0.331E-02
   1 F= -.60274546E+03 E0= -.60274546E+03  d E =-.207579E-14
the core state eigenenergies are
  41-  1s -35918.4710  2s  -5658.5531  2p  -5082.1896  3s  -1184.4266  3p   -997.7775
       3d   -724.1439  4s   -224.7927  4p   -164.5212  4d    -76.2234

       N       E                     dE             d eps       ncg     rms          rms(c)
DAV:  47    -0.212482286186E+02    0.10597E-03   -0.19725E-04  1665   0.235E-02    0.354E-02
DAV:  48    -0.212482184748E+02    0.10144E-04   -0.13120E-04  1590   0.184E-02
   1 F= -.21248218E+02 E0= -.21248218E+02  d E =-.243482E-28
```

The transitions use 840 bands on a 3×3×3 mesh, and are amplified 5e+07 times. These are VASP's rows round the strongest, with the energy in eV on its own scale and ε₂ along xx, yy and zz, cut of the off-diagonal columns, which aren't used:

```
  35794.813137086501      0.108721508541      0.305862194449      0.190904496310
  35794.837940412152      0.118493349632      0.168485752366      0.191090479426
  35794.862743737802      0.177558110859      0.084394954355      0.172446433242
  35794.887547063452      0.295815545364      0.075132539445      0.175950192874
  35794.912350389102      0.425157024063      0.117078324556      0.217702985858
  35794.937153714753      0.503659109375      0.172649839462      0.268778856085
  35794.961957040403      0.515014754896      0.203902834222      0.296057744590
  35794.986760366053      0.460104578021      0.187524092013      0.282834778413
  35795.011563691703      0.353040180084      0.143328968636      0.255083716997
  35795.036367017346      0.257533516862      0.110997522222      0.256292373813
  35795.061170342997      0.222396513808      0.100179943064      0.274698805396
  35795.085973668647      0.225166705745      0.103408253966      0.284028727090
  35795.110776994297      0.250992750802      0.118356715646      0.315034737157
```

In the strongest row the mean of xx, yy and zz is 0.338, so before any further broadening σ = 35795.0 eV × (0.338/5e+07) × 1154 Å³/(ħc = 1973.3 eV Å) = 0.0142 Mb, as 1 Å² is 100 Mb. The table's scale differs from the bands' by a constant, and on theirs that row is at 4.35 eV.

With the PAW file's arbitrary constant, the hole changes the energy by (-21.248) − (-602.745) = 581.497 eV, and the lowest empty level is at 2.925 eV. So on the scale with that constant, which isn't the photon's energy, the transitions begin at 584.423 eV. This site stands for Cs1.

A hole in Cs2's 1s shell, on a 2×2×2 mesh. The settings with the hole are below, and then the last cycles without it and with it.

```
ENCUT = 450
LREAL = Auto
NBANDS = 145
ISMEAR = 0
SIGMA = 0.03
METAGGA = R2SCAN
ICORELEVEL = 2
CLNT = 3
CLN = 1
CLL = 0
CLZ = 1
NELECT = 272.0

       N       E                     dE             d eps       ncg     rms          rms(c)
DAV:   7    -0.602745388486E+03   -0.56626E-04   -0.21094E-04  1575   0.841E-02    0.164E-02
DAV:   8    -0.602745379875E+03    0.86108E-05   -0.37241E-05  1170   0.297E-02
   1 F= -.60274538E+03 E0= -.60274538E+03  d E =-.278021E-14
the core state eigenenergies are
  41-  1s -35918.3452  2s  -5658.4298  2p  -5082.0661  3s  -1184.3073  3p   -997.6582
       3d   -724.0243  4s   -224.6803  4p   -164.4095  4d    -76.1135

       N       E                     dE             d eps       ncg     rms          rms(c)
DAV:  72    -0.213987723011E+02    0.68049E-04   -0.40029E-05  1170   0.252E-02    0.180E-01
DAV:  73    -0.213987339777E+02    0.38323E-04   -0.55866E-05  1200   0.196E-02
   1 F= -.21398734E+02 E0= -.21398734E+02  d E =-.122608E-29
```

The transitions use 840 bands on a 3×3×3 mesh, and are amplified 5e+07 times. These are VASP's rows round the strongest, with the energy in eV on its own scale and ε₂ along xx, yy and zz, cut of the off-diagonal columns, which aren't used:

```
  35794.850387142767      0.215535513946      0.246199302617      0.264562642688
  35794.875189352817      0.228718752632      0.246372303808      0.258051229642
  35794.899991562866      0.208131067896      0.204368980227      0.245820881628
  35794.924793772916      0.187267903831      0.164878291781      0.252251840334
  35794.949595982958      0.207433620457      0.178031343800      0.298471776983
  35794.974398193008      0.248462826299      0.218318743207      0.359125575818
  35794.999200403057      0.253163211514      0.240223479154      0.385833192889
  35795.024002613107      0.211137897953      0.241749239033      0.355820917503
  35795.048804823149      0.162839190795      0.255324423361      0.298678512119
  35795.073607033199      0.140154311838      0.279222832610      0.270373875555
  35795.098409243248      0.134238271284      0.263779141421      0.278771987881
  35795.123211453298      0.126929542296      0.210335024910      0.296223320597
  35795.148013663347      0.125882613356      0.185686510058      0.322790574143
```

In the strongest row the mean of xx, yy and zz is 0.293, so before any further broadening σ = 35795.0 eV × (0.293/5e+07) × 1154 Å³/(ħc = 1973.3 eV Å) = 0.0123 Mb, as 1 Å² is 100 Mb. The table's scale differs from the bands' by a constant, and on theirs that row is at 4.39 eV.

With the PAW file's arbitrary constant, the hole changes the energy by (-21.399) − (-602.745) = 581.347 eV, and the lowest empty level is at 2.877 eV. So on the scale with that constant, which isn't the photon's energy, the transitions begin at 584.223 eV. This site stands for Cs2.

### Rb2ZnH4, a competing phase

Within 0.02 Å its space group is Pnma, and its cell of 28 atoms has these vectors in Å, which fix x, y and z: a₁ = (0.0000, -5.9740, 0.0000); a₂ = (-8.0553, 0.0000, 0.0000); a₃ = (0.0000, 0.0000, -10.4477). Each atom's number in VASP's tables for this cell (a supercell has its own), its site and its fractional coordinates are:

(This output is printed above, under “Field gradients at the nuclei of CsRbZn3AuH9, polymorph S15”.)

(This table is printed above, under “NMR shieldings of CsRbZn3AuH9, polymorph S15”.)

Its holes are made in a supercell of 56 atoms, in which a hole's images lie at least 10.0 Å away. The electron leaves the cell, whose charge a uniform background cancels.

With this electronic permittivity, from r²SCAN for independent particles, the images' energy is 0.662 eV.

(This output is printed above, under “Core-level photoemission of CsRbZn3AuH9, polymorph S15”.)

A hole in Zn1's 1s shell, on a 2×2×2 mesh. The settings with the hole are below, and then the last cycles without it and with it.

```
ENCUT = 450
LREAL = Auto
NBANDS = 129
ISMEAR = 0
SIGMA = 0.03
METAGGA = R2SCAN
ICORELEVEL = 2
CLNT = 2
CLN = 1
CLL = 0
CLZ = 1
NELECT = 240.0

       N       E                     dE             d eps       ncg     rms          rms(c)
DAV:   6    -0.421953567259E+03    0.93619E-04   -0.20226E-04  1620   0.998E-02    0.462E-02
DAV:   7    -0.421953552621E+03    0.14638E-04   -0.63790E-05  1065   0.878E-02
   1 F= -.42195355E+03 E0= -.42195355E+03  d E =-.239931E-19
the core state eigenenergies are
  33-  1s  -9586.5101  2s  -1176.7443  2p  -1023.6598  3s   -135.1544  3p    -88.5230

       N       E                     dE             d eps       ncg     rms          rms(c)
DAV:  18    -0.515422759873E+03    0.85232E-04   -0.43256E-04  1665   0.897E-02    0.421E-02
DAV:  19    -0.515422759740E+03    0.13261E-06   -0.66272E-05  1140   0.352E-02
   1 F= -.51542276E+03 E0= -.51542276E+03  d E =-.569671E-20
```

The transitions use 720 bands on a 3×3×3 mesh, and are amplified 4e+06 times. These are VASP's rows round the strongest, with the energy in eV on its own scale and ε₂ along xx, yy and zz, cut of the off-diagonal columns, which aren't used:

```
   9526.030235122118      0.072826887804      0.542190978421      0.356761290615
   9526.054358679121      0.152649598511      0.757220633167      0.609985564197
   9526.078482236122      0.290000791658      0.953766198537      0.911313390925
   9526.102605793125      0.493753021774      1.254246676156      1.225151837271
   9526.126729350126      0.776843569972      1.608908617643      1.496094700848
   9526.150852907129      1.086059271393      1.792461897985      1.569989027467
   9526.174976464130      1.247918389281      1.929296703785      1.335333880035
   9526.199100021133      1.121489875462      2.295445561918      0.966238644543
   9526.223223578134      0.796316860769      2.554947081691      0.810149328736
   9526.247347135137      0.507953526440      2.237311575012      1.034532450941
   9526.271470692140      0.382102337443      1.644695312642      1.446624915815
   9526.295594249141      0.360135728769      1.278716963754      1.641827587970
   9526.319717806144      0.388811085694      1.049231644087      1.465966794721
```

In the strongest row the mean of xx, yy and zz is 1.5, so before any further broadening σ = 9526.2 eV × (1.5/4e+06) × 1006 Å³/(ħc = 1973.3 eV Å) = 0.183 Mb, as 1 Å² is 100 Mb. The table's scale differs from the bands' by a constant, and on theirs that row is at 1.23 eV.

With the PAW file's arbitrary constant, the hole changes the energy by (-515.423) − (-421.954) = -93.469 eV, and the lowest empty level is at 1.023 eV. So on the scale with that constant, which isn't the photon's energy, the transitions begin at -92.446 eV. This site stands for Zn1.

A hole in Rb1's 1s shell, on a 2×2×2 mesh. The settings with the hole are below, and then the last cycles without it and with it.

```
ENCUT = 450
LREAL = Auto
NBANDS = 130
ISMEAR = 0
SIGMA = 0.03
NELECT = 242.0
METAGGA = R2SCAN
ICORELEVEL = 2
CLNT = 3
CLN = 1
CLL = 0
CLZ = 1

       N       E                     dE             d eps       ncg     rms          rms(c)
DAV:  12    -0.424240449640E+03   -0.26328E-03   -0.32999E-03  1980   0.227E-01    0.503E-01
DAV:  13    -0.424240394264E+03    0.55375E-04   -0.51532E-04  1785   0.157E-01
   1 F= -.42424039E+03 E0= -.42424039E+03  d E =-.861856E-21
the core state eigenenergies are
  41-  1s -15111.4068  2s  -2033.4713  2p  -1807.1610  3s   -307.3333  3p   -233.4680
       3d   -110.8884

       N       E                     dE             d eps       ncg     rms          rms(c)
DAV:   4    -0.150571714243E+03   -0.27228E-04   -0.54221E-06  1080   0.658E-03    0.834E-02
DAV:   5    -0.150571715947E+03   -0.17041E-05   -0.91260E-07  1080   0.248E-03
   1 F= -.15057172E+03 E0= -.15057172E+03  d E =-.109615E-10
```

The transitions use 720 bands on a 3×3×3 mesh, and are amplified 9e+06 times. These are VASP's rows round the strongest, with the energy in eV on its own scale and ε₂ along xx, yy and zz, cut of the off-diagonal columns, which aren't used:

```
  15035.768296452692      0.530904683511      0.326497696187      0.426893345271
  15035.793069605157      0.540023245150      0.246711033501      0.396347029641
  15035.817842757622      0.575950596448      0.198769387130      0.413289820858
  15035.842615910085      0.632353861141      0.192805728580      0.484259958323
  15035.867389062551      0.673037077421      0.228579797442      0.558928060915
  15035.892162215016      0.702098691613      0.283680363794      0.632007983694
  15035.916935367481      0.685780332072      0.308057607001      0.684446973202
  15035.941708519946      0.579461502260      0.273269934978      0.632985489581
  15035.966481672411      0.443172344114      0.209545804736      0.510587954097
  15035.991254824876      0.364793798232      0.167971457768      0.448390243893
  15036.016027977341      0.338878469684      0.167166305724      0.438148572741
  15036.040801129806      0.340587827663      0.184226979885      0.389551114796
  15036.065574282271      0.377325679490      0.190919699613      0.309761496292
```

In the strongest row the mean of xx, yy and zz is 0.559, so before any further broadening σ = 15035.9 eV × (0.559/9e+06) × 1006 Å³/(ħc = 1973.3 eV Å) = 0.0476 Mb, as 1 Å² is 100 Mb. The table's scale differs from the bands' by a constant, and on theirs that row is at 2.63 eV.

With the PAW file's arbitrary constant, the hole changes the energy by (-150.572) − (-424.240) = 273.669 eV, and the lowest empty level is at 0.834 eV. So on the scale with that constant, which isn't the photon's energy, the transitions begin at 274.502 eV. This site stands for Rb1.

A hole in Rb2's 1s shell, on a 2×2×2 mesh. The settings with the hole are below, and then the last cycles without it and with it.

```
ENCUT = 450
LREAL = Auto
NBANDS = 130
ISMEAR = 0
SIGMA = 0.03
NELECT = 242.0
METAGGA = R2SCAN
ICORELEVEL = 2
CLNT = 3
CLN = 1
CLL = 0
CLZ = 1

       N       E                     dE             d eps       ncg     rms          rms(c)
DAV:  12    -0.424243861938E+03    0.15416E-03   -0.37505E-04  1860   0.994E-02    0.236E-01
DAV:  13    -0.424243860164E+03    0.17742E-05   -0.31508E-04  1845   0.563E-02
   1 F= -.42424386E+03 E0= -.42424386E+03  d E =-.512295E-29
the core state eigenenergies are
  41-  1s -15111.1162  2s  -2033.1913  2p  -1806.8795  3s   -307.0718  3p   -233.2070
       3d   -110.6279

       N       E                     dE             d eps       ncg     rms          rms(c)
DAV:   4    -0.150864840701E+03   -0.33119E-05   -0.44923E-06  1080   0.563E-03    0.803E-02
DAV:   5    -0.150864843718E+03   -0.30164E-05   -0.10955E-06  1080   0.225E-03
   1 F= -.15086484E+03 E0= -.15086484E+03  d E =-.124308E-28
```

The transitions use 720 bands on a 3×3×3 mesh, and are amplified 9e+06 times. These are VASP's rows round the strongest, with the energy in eV on its own scale and ε₂ along xx, yy and zz, cut of the off-diagonal columns, which aren't used:

```
  15035.508793672339      0.329024096141      0.281714614926      0.344951623450
  15035.533561333132      0.320805601246      0.316290544182      0.354376248518
  15035.558328993926      0.311960217292      0.342200300173      0.381234334053
  15035.583096654718      0.375820312229      0.364943712546      0.409604974928
  15035.607864315512      0.476601373992      0.433873858645      0.462160457235
  15035.632631976307      0.493124647864      0.540819323765      0.534940880548
  15035.657399637099      0.404383334410      0.595762401264      0.576195674565
  15035.682167297893      0.304445535031      0.520442395018      0.549886170809
  15035.706934958685      0.246257873023      0.351988184884      0.479895328306
  15035.731702619480      0.213643355538      0.201232717557      0.417072934951
  15035.756470280272      0.197487556361      0.137564313357      0.385230307645
  15035.781237941066      0.196589951826      0.161647882598      0.369273167978
  15035.806005601858      0.201636317827      0.227023989211      0.350569884856
```

In the strongest row the mean of xx, yy and zz is 0.525, so before any further broadening σ = 15035.7 eV × (0.525/9e+06) × 1006 Å³/(ħc = 1973.3 eV Å) = 0.0447 Mb, as 1 Å² is 100 Mb. The table's scale differs from the bands' by a constant, and on theirs that row is at 2.37 eV.

With the PAW file's arbitrary constant, the hole changes the energy by (-150.865) − (-424.244) = 273.379 eV, and the lowest empty level is at 1.026 eV. So on the scale with that constant, which isn't the photon's energy, the transitions begin at 274.405 eV. This site stands for Rb2.

### Zn2Au, a competing phase

Within 0.02 Å its space group is Pnma, and its cell of 12 atoms has these vectors in Å, which fix x, y and z: a₁ = (0.0000, -4.2490, 0.0000); a₂ = (-5.1262, 0.0000, 0.0000); a₃ = (0.0000, 0.0000, -8.3946). Each atom's number in VASP's tables for this cell (a supercell has its own), its site and its fractional coordinates are:

(This output is printed above, under “Field gradients at the nuclei of CsRbZn3AuH9, polymorph S15”.)

(This table is printed above, under “Field gradients at the nuclei of CsRbZn3AuH9, polymorph S15”.)

Its holes are made in a supercell of 48 atoms, in which a hole's images lie at least 9.8 Å away. It has no gap, so the electron stays in the cell, at the Fermi level.

A hole in Zn2's 1s shell, on a 4×4×4 mesh. The settings with the hole are below, and then the last cycles without it and with it.

```
ENCUT = 450
LREAL = Auto
NBANDS = 302
ISMEAR = 0
SIGMA = 0.1
METAGGA = R2SCAN
ICORELEVEL = 2
CLNT = 1
CLN = 1
CLL = 0
CLZ = 1
NELECT = 561.0

       N       E                     dE             d eps       ncg     rms          rms(c)
DAV:   7    -0.110344479924E+04    0.70835E-03   -0.34675E-03 23165   0.675E-01    0.765E-02
DAV:   8    -0.110344476205E+04    0.37186E-04   -0.34909E-04 13450   0.183E-01
   1 F= -.11034448E+04 E0= -.11034051E+04  d E =-.793181E-01
the core state eigenenergies are
   1-  1s  -9580.3616  2s  -1170.5075  2p  -1017.4273  3s   -129.0951  3p    -82.4763

       N       E                     dE             d eps       ncg     rms          rms(c)
DAV:  12    -0.119782598264E+04    0.75292E-04   -0.12669E-04  8840   0.153E-01    0.241E-02
DAV:  13    -0.119782594611E+04    0.36538E-04   -0.23945E-04 13370   0.689E-02
   1 F= -.11978259E+04 E0= -.11977851E+04  d E =-.816906E-01
```

The transitions use 720 bands on a 5×5×5 mesh, and are amplified 4e+06 times. These are VASP's rows round the strongest, with the energy in eV on its own scale and ε₂ along xx, yy and zz, cut of the off-diagonal columns, which aren't used:

```
   9535.710332028493      0.458224566038      0.393078993594      0.410676898825
   9535.734407514163      0.479812985430      0.364703781024      0.400612557986
   9535.758482999832      0.533931967030      0.345462447791      0.385023580172
   9535.782558485502      0.598421233603      0.395693839218      0.371355560410
   9535.806633971171      0.670324192419      0.535253631033      0.381406531916
   9535.830709456841      0.739940158363      0.684472296331      0.410969952572
   9535.854784942510      0.771192130514      0.723211710345      0.422937221811
   9535.878860428180      0.741079092196      0.607580487922      0.394782363755
   9535.902935913849      0.662417247798      0.418312884729      0.348538283828
   9535.927011399519      0.564410812546      0.276095550038      0.322881037634
   9535.951086885188      0.504458935879      0.240677931304      0.349527791348
   9535.975162370858      0.525968592154      0.312589588433      0.435444914417
   9535.999237856528      0.577337976345      0.464905849678      0.525389252659
```

In the strongest row the mean of xx, yy and zz is 0.639, so before any further broadening σ = 9535.9 eV × (0.639/4e+06) × 731 Å³/(ħc = 1973.3 eV Å) = 0.0565 Mb, as 1 Å² is 100 Mb. The table's scale differs from the bands' by a constant, and on theirs that row is at 10.91 eV.

With the PAW file's arbitrary constant, the hole changes the energy by (-1197.785) − (-1103.405) = -94.380 eV, and the lowest empty level is at 5.852 eV, with the Fermi level at 5.811. So on the scale with that constant, which isn't the photon's energy, the transitions begin at -94.339 eV. This site stands for Zn1, Zn2.

### The spectra

Each is the mean over directions and sites, broadened by a Gaussian of 0.7 eV and a Lorentzian of 0.4 eV. Energies are counted from where the reference's curve first reaches half its greatest height. Two crystals' maxima need not be the same features. So the reference's whole curve is moved, in steps of 0.01 eV up to 4 either way, and scaled, until it fits the other best by least squares, leaving out the last 4 eV. The misfit is the root mean square of what is left, as a share of the curve's own, and the shift is given only where that is under 15%. Transitions are kept up to 20 eV above the lowest empty level, or until bands run out, so an edge with weak low states ends soon after its main peak. A charged cell's images would raise a tightly bound final state by their energy and lower a free one by as much, so they aren't corrected for. The error bar is the largest of the difference between two crystals' image energies, the fit's own uncertainty, taken as half the range of shifts whose misfit is within a tenth of the best, and the spectra's step of 0.05 eV. Au's edge in CsRbZn3AuH9 wasn't calculated. In S15 these sites' edges stand in for their element's other sites: Zn5, Zn7, Zn11 and Zn12 (of 12 sites). A hole on Zn closes or all but closes the gap in CsRbZn3AuH9, so its charge may spread there. A hole on Rb closes or all but closes the gap in CsRbZn3AuH9, so its charge may spread there.

#### Zn

The curves' zero, the half height of Cs2ZnH4's, lies at -92.92 eV on the scale with the file's constant. The cross-sections are in Mb per atom.

| Energy (eV) | CsRbZn3AuH9 (S15) | Cs2ZnH4 | Rb2ZnH4 | Zn2Au |
| --- | --- | --- | --- | --- |
| -4.40 | 0.000189 | 0.000182 | 0.000171 | 0.000179 |
| -4.15 | 0.000226 | 0.000215 | 0.000201 | 0.000218 |
| -3.90 | 0.000272 | 0.000254 | 0.000239 | 0.000267 |
| -3.65 | 0.000325 | 0.000299 | 0.000282 | 0.000326 |
| -3.40 | 0.000388 | 0.000352 | 0.000332 | 0.000401 |
| -3.15 | 0.000467 | 0.000411 | 0.000389 | 0.000498 |
| -2.90 | 0.000565 | 0.000482 | 0.000454 | 0.000629 |
| -2.65 | 0.000694 | 0.000568 | 0.000532 | 0.000829 |
| -2.40 | 0.000873 | 0.000673 | 0.000626 | 0.00117 |
| -2.15 | 0.00114 | 0.000805 | 0.000742 | 0.00185 |
| -1.90 | 0.00159 | 0.000978 | 0.000888 | 0.00327 |
| -1.65 | 0.00246 | 0.00121 | 0.00108 | 0.00573 |
| -1.40 | 0.00427 | 0.00154 | 0.00133 | 0.00874 |
| -1.15 | 0.00773 | 0.00204 | 0.00169 | 0.0112 |
| -0.90 | 0.0129 | 0.00288 | 0.00223 | 0.0126 |
| -0.65 | 0.0183 | 0.00455 | 0.00312 | 0.013 |
| -0.40 | 0.0215 | 0.00839 | 0.00484 | 0.0128 |
| -0.15 | 0.0222 | 0.017 | 0.00874 | 0.013 |
| +0.10 | 0.0222 | 0.0313 | 0.0177 | 0.0142 |
| +0.35 | 0.0226 | 0.045 | 0.0339 | 0.0164 |
| +0.60 | 0.0234 | 0.0485 | 0.0515 | 0.019 |
| +0.85 | 0.0238 | 0.042 | 0.0576 | 0.0213 |
| +1.10 | 0.024 | 0.0337 | 0.049 | 0.0233 |
| +1.35 | 0.0247 | 0.0294 | 0.0369 | 0.0252 |
| +1.60 | 0.0262 | 0.0284 | 0.0308 | 0.0273 |
| +1.85 | 0.0276 | 0.0284 | 0.0301 | 0.0296 |
| +2.10 | 0.0283 | 0.0283 | 0.0307 | 0.0316 |
| +2.35 | 0.0281 | 0.0279 | 0.0306 | 0.0331 |
| +2.60 | 0.0278 | 0.027 | 0.0297 | 0.0343 |
| +2.85 | 0.0278 | 0.0258 | 0.0283 | 0.0356 |
| +3.10 | 0.0279 | 0.0246 | 0.0271 | 0.0375 |
| +3.35 | 0.0284 | 0.0235 | 0.0263 | 0.0395 |
| +3.60 | 0.0291 | 0.0225 | 0.0255 | 0.0407 |
| +3.85 | 0.0301 | 0.0219 | 0.0247 | 0.0409 |
| +4.10 | 0.0314 | 0.0216 | 0.0238 | 0.0406 |
| +4.35 | 0.0331 | 0.0216 | 0.0228 | 0.0398 |
| +4.60 | 0.035 | 0.0224 | 0.0223 | 0.0389 |
| +4.85 | 0.037 | 0.0239 | 0.0222 | 0.0382 |
| +5.10 | 0.0386 | 0.0256 | 0.022 | 0.0377 |
| +5.35 | 0.0397 | 0.0271 | 0.0218 | 0.0369 |
| +5.60 | 0.0402 | 0.0289 | 0.022 | 0.0359 |
| +5.85 | 0.0405 | 0.0317 | 0.0228 | 0.0355 |
| +6.10 | 0.041 | 0.0358 | 0.0237 | 0.0357 |
| +6.35 | 0.0417 | 0.0405 | 0.0246 | 0.0368 |
| +6.60 | 0.0424 | 0.0442 | 0.0257 | 0.0387 |
| +6.85 | 0.043 | 0.0463 | 0.0276 | 0.041 |
| +7.10 | 0.0436 | 0.0475 | 0.0308 | 0.0427 |
| +7.35 | 0.0438 | 0.0479 | 0.0346 | 0.0436 |
| +7.60 | 0.0433 | 0.0468 | 0.0384 | 0.0438 |
| +7.85 | 0.0421 | 0.0444 | 0.0418 | 0.0432 |
| +8.10 | 0.0406 | 0.042 | 0.0449 | 0.0423 |
| +8.35 | 0.0389 | 0.0403 | 0.0477 | 0.0413 |
| +8.60 | 0.0374 | 0.0404 | 0.0496 | 0.0408 |
| +8.85 | 0.036 | 0.0416 | 0.0504 | 0.0402 |
| +9.10 | 0.0346 | 0.0414 | 0.05 | 0.0391 |
| +9.35 | 0.0331 | 0.0391 | 0.0482 | 0.038 |
| +9.60 | 0.0317 | 0.036 | 0.0469 | 0.0372 |
| +9.85 | 0.0306 | 0.033 | 0.0478 | 0.0365 |
| +10.10 | 0.0301 | 0.0305 | 0.0493 | 0.0355 |
| +10.35 | 0.03 | 0.0288 | 0.049 | 0.0343 |
| +10.60 | 0.0301 | 0.0283 | 0.0465 | 0.0337 |
| +10.85 | 0.0302 | 0.0287 | 0.0429 | 0.0337 |
| +11.10 | 0.0301 | 0.0294 | 0.0394 | 0.0343 |
| +11.35 | 0.0299 | 0.0298 | 0.0371 | 0.0355 |
| +11.60 | 0.0299 | 0.0295 | 0.0361 | 0.037 |
| +11.85 | 0.0303 | 0.029 | 0.0356 | 0.038 |
| +12.10 | 0.0309 | 0.0286 | 0.0349 | 0.0384 |
| +12.35 | 0.0315 | 0.0282 | 0.0347 | 0.0386 |
| +12.60 | 0.0319 | 0.0284 | 0.0345 | 0.0384 |
| +12.85 | 0.0321 | 0.0294 | 0.0332 | 0.0375 |
| +13.10 | 0.0323 | 0.0306 | 0.0311 | 0.036 |
| +13.35 | 0.0325 | 0.0313 | 0.0289 | 0.0345 |
| +13.60 | 0.0326 | 0.0315 | 0.0272 | 0.0332 |
| +13.85 | 0.0325 | 0.0318 | 0.0258 | 0.0318 |
| +14.10 | 0.0323 | 0.0323 | 0.0247 | 0.0305 |
| +14.35 | 0.0324 | 0.0327 | 0.0239 | 0.0295 |
| +14.60 | 0.0326 | 0.0328 | 0.0232 | 0.029 |
| +14.85 | 0.0327 | 0.033 | 0.023 | 0.029 |
| +15.10 | 0.0325 | 0.0334 | 0.0235 | 0.0294 |
| +15.35 | 0.0322 | 0.0341 | 0.0243 | 0.0298 |
| +15.60 | 0.0321 | 0.0346 | 0.0251 | 0.0301 |
| +15.85 | 0.0323 | 0.0351 | 0.0259 | 0.0299 |
| +16.10 | 0.0326 | 0.0359 | 0.0267 | 0.0297 |
| +16.35 | 0.0328 | 0.0366 | 0.0274 | 0.0297 |
| +16.60 | 0.0329 | 0.0366 | 0.0279 | 0.0296 |
| +16.85 | 0.0328 | 0.0359 | 0.0281 | 0.0285 |
| +17.10 | 0.0325 | 0.0352 | 0.028 | 0.0267 |
| +17.35 | 0.032 | 0.0348 | 0.0277 | 0.0247 |
| +17.60 | 0.0314 | 0.0343 | 0.0273 |  |
| +17.85 |  | 0.0338 | 0.0275 |  |
| +18.10 |  | 0.0331 | 0.028 |  |
| +18.35 |  | 0.0323 | 0.0283 |  |
| +18.60 |  | 0.0319 | 0.0278 |  |
| +18.85 |  | 0.0317 | 0.027 |  |
| +19.10 |  | 0.0311 | 0.0263 |  |
| +19.35 |  |  | 0.0258 |  |

#### Rb

The curves' zero, the half height of Rb2ZnH4's, lies at 275.24 eV on the scale with the file's constant. The cross-sections are in Mb per atom.

| Energy (eV) | CsRbZn3AuH9 (S15) | Rb2ZnH4 |
| --- | --- | --- |
| -4.70 | 0.0000754 | 0.000075 |
| -4.45 | 0.0000949 | 0.0000948 |
| -4.20 | 0.000117 | 0.000114 |
| -3.95 | 0.000143 | 0.000135 |
| -3.70 | 0.000173 | 0.000159 |
| -3.45 | 0.000211 | 0.000186 |
| -3.20 | 0.000261 | 0.000217 |
| -2.95 | 0.000333 | 0.000254 |
| -2.70 | 0.000443 | 0.0003 |
| -2.45 | 0.000622 | 0.000358 |
| -2.20 | 0.000949 | 0.000432 |
| -1.95 | 0.00158 | 0.000532 |
| -1.70 | 0.00261 | 0.000676 |
| -1.45 | 0.00375 | 0.000907 |
| -1.20 | 0.0045 | 0.00132 |
| -0.95 | 0.00477 | 0.00208 |
| -0.70 | 0.00512 | 0.00339 |
| -0.45 | 0.00597 | 0.00552 |
| -0.20 | 0.00731 | 0.00864 |
| +0.05 | 0.00884 | 0.0125 |
| +0.30 | 0.0104 | 0.0167 |
| +0.55 | 0.0122 | 0.0203 |
| +0.80 | 0.0141 | 0.0226 |
| +1.05 | 0.0158 | 0.0228 |
| +1.30 | 0.0169 | 0.0214 |
| +1.55 | 0.0173 | 0.0192 |
| +1.80 | 0.0171 | 0.0172 |
| +2.05 | 0.0167 | 0.0156 |
| +2.30 | 0.0163 | 0.0142 |
| +2.55 | 0.016 | 0.0132 |
| +2.80 | 0.0159 | 0.0128 |
| +3.05 | 0.0158 | 0.0128 |
| +3.30 | 0.0158 | 0.013 |
| +3.55 | 0.0158 | 0.0131 |
| +3.80 | 0.0158 | 0.0131 |
| +4.05 | 0.0157 | 0.013 |
| +4.30 | 0.0158 | 0.0128 |
| +4.55 | 0.0158 | 0.0127 |
| +4.80 | 0.0156 | 0.0127 |
| +5.05 | 0.0153 | 0.0127 |
| +5.30 | 0.0152 | 0.0126 |
| +5.55 | 0.0153 | 0.0125 |
| +5.80 | 0.0155 | 0.0125 |
| +6.05 | 0.0157 | 0.0127 |
| +6.30 | 0.0158 | 0.0132 |
| +6.55 | 0.0158 | 0.014 |
| +6.80 | 0.0159 | 0.0151 |
| +7.05 | 0.0162 | 0.0164 |
| +7.30 | 0.0164 | 0.0176 |
| +7.55 | 0.0165 | 0.0182 |
| +7.80 | 0.0165 | 0.0187 |
| +8.05 | 0.0164 | 0.0193 |
| +8.30 | 0.0163 | 0.0198 |
| +8.55 | 0.0165 | 0.0197 |
| +8.80 | 0.0167 | 0.0189 |
| +9.05 | 0.0169 | 0.018 |
| +9.30 | 0.017 | 0.0171 |
| +9.55 | 0.017 | 0.0164 |
| +9.80 | 0.0167 | 0.016 |
| +10.05 | 0.0164 | 0.0157 |
| +10.30 | 0.016 | 0.0153 |
| +10.55 | 0.0157 | 0.0149 |
| +10.80 | 0.0156 | 0.0143 |
| +11.05 | 0.0155 | 0.0141 |
| +11.30 | 0.0152 | 0.0142 |
| +11.55 | 0.0148 | 0.0145 |
| +11.80 | 0.0145 | 0.0147 |
| +12.05 | 0.0143 | 0.0148 |
| +12.30 | 0.0142 | 0.0147 |
| +12.55 | 0.0142 | 0.0144 |
| +12.80 | 0.014 | 0.0142 |
| +13.05 | 0.0138 | 0.0138 |
| +13.30 | 0.0135 | 0.0136 |
| +13.55 | 0.0133 | 0.0136 |
| +13.80 | 0.0132 | 0.0137 |
| +14.05 | 0.0131 | 0.0137 |
| +14.30 | 0.0132 | 0.0135 |
| +14.55 | 0.0133 | 0.0133 |
| +14.80 | 0.0134 | 0.0133 |
| +15.05 | 0.0135 | 0.0133 |
| +15.30 | 0.0136 | 0.0135 |
| +15.55 | 0.0136 | 0.0138 |
| +15.80 | 0.0135 | 0.0143 |
| +16.05 | 0.0133 | 0.0147 |
| +16.30 | 0.0131 | 0.0147 |
| +16.55 | 0.013 | 0.0147 |
| +16.80 | 0.0129 | 0.0147 |
| +17.05 | 0.0127 | 0.015 |
| +17.30 |  | 0.0151 |
| +17.55 |  | 0.0149 |
| +17.80 |  | 0.0142 |
| +18.05 |  | 0.0133 |

#### Cs

The curves' zero, the half height of Cs2ZnH4's, lies at 585.27 eV on the scale with the file's constant. The cross-sections are in Mb per atom.

| Energy (eV) | CsRbZn3AuH9 (S15) | Cs2ZnH4 |
| --- | --- | --- |
| -4.75 | 0.0000287 | 0.0000264 |
| -4.50 | 0.0000357 | 0.0000335 |
| -4.25 | 0.000044 | 0.0000409 |
| -4.00 | 0.0000535 | 0.0000489 |
| -3.75 | 0.000065 | 0.0000575 |
| -3.50 | 0.0000789 | 0.0000675 |
| -3.25 | 0.0000969 | 0.0000794 |
| -3.00 | 0.000122 | 0.0000937 |
| -2.75 | 0.000159 | 0.000111 |
| -2.50 | 0.000218 | 0.000133 |
| -2.25 | 0.000318 | 0.000163 |
| -2.00 | 0.000503 | 0.000204 |
| -1.75 | 0.000828 | 0.000266 |
| -1.50 | 0.00129 | 0.000373 |
| -1.25 | 0.00174 | 0.00057 |
| -1.00 | 0.00203 | 0.000918 |
| -0.75 | 0.00223 | 0.00145 |
| -0.50 | 0.00253 | 0.00211 |
| -0.25 | 0.00303 | 0.00294 |
| +0.00 | 0.00359 | 0.00417 |
| +0.25 | 0.00409 | 0.00579 |
| +0.50 | 0.0046 | 0.0072 |
| +0.75 | 0.00519 | 0.0079 |
| +1.00 | 0.00579 | 0.00797 |
| +1.25 | 0.00626 | 0.00768 |
| +1.50 | 0.00652 | 0.00717 |
| +1.75 | 0.00659 | 0.00656 |
| +2.00 | 0.00654 | 0.00603 |
| +2.25 | 0.00644 | 0.0057 |
| +2.50 | 0.00636 | 0.00555 |
| +2.75 | 0.00634 | 0.00551 |
| +3.00 | 0.00637 | 0.00556 |
| +3.25 | 0.00643 | 0.0057 |
| +3.50 | 0.00648 | 0.00589 |
| +3.75 | 0.0065 | 0.00602 |
| +4.00 | 0.00652 | 0.00603 |
| +4.25 | 0.00657 | 0.00595 |
| +4.50 | 0.00662 | 0.00587 |
| +4.75 | 0.00661 | 0.00583 |
| +5.00 | 0.00655 | 0.00587 |
| +5.25 | 0.00648 | 0.00602 |
| +5.50 | 0.00646 | 0.00627 |
| +5.75 | 0.00651 | 0.00652 |
| +6.00 | 0.00656 | 0.00673 |
| +6.25 | 0.00655 | 0.00688 |
| +6.50 | 0.00649 | 0.00696 |
| +6.75 | 0.00647 | 0.00683 |
| +7.00 | 0.00653 | 0.00655 |
| +7.25 | 0.00663 | 0.00639 |
| +7.50 | 0.00672 | 0.00649 |
| +7.75 | 0.00673 | 0.00677 |
| +8.00 | 0.00665 | 0.00701 |
| +8.25 | 0.00653 | 0.00707 |
| +8.50 | 0.00649 | 0.00702 |
| +8.75 | 0.00656 | 0.00698 |
| +9.00 | 0.00671 | 0.00696 |
| +9.25 | 0.00689 | 0.0069 |
| +9.50 | 0.00705 | 0.00676 |
| +9.75 | 0.00711 | 0.00659 |
| +10.00 | 0.00707 | 0.00645 |
| +10.25 | 0.00698 | 0.00636 |
| +10.50 | 0.00691 | 0.00631 |
| +10.75 | 0.00688 | 0.00624 |
| +11.00 | 0.00685 | 0.00617 |
| +11.25 | 0.00679 | 0.00614 |
| +11.50 | 0.00668 | 0.00617 |
| +11.75 | 0.00656 | 0.00623 |
| +12.00 | 0.00652 | 0.00627 |
| +12.25 | 0.00655 | 0.00627 |
| +12.50 | 0.00659 | 0.00624 |
| +12.75 | 0.00656 | 0.00613 |
| +13.00 | 0.00648 | 0.00598 |
| +13.25 | 0.0064 | 0.00588 |
| +13.50 | 0.00635 | 0.00584 |
| +13.75 | 0.00632 | 0.00584 |
| +14.00 | 0.00627 | 0.0059 |
| +14.25 | 0.0062 | 0.00603 |
| +14.50 | 0.00617 | 0.00613 |
| +14.75 | 0.00618 | 0.00616 |
| +15.00 | 0.00617 | 0.00621 |
| +15.25 | 0.00613 | 0.00635 |
| +15.50 | 0.00608 | 0.00655 |
| +15.75 | 0.00603 | 0.00665 |
| +16.00 | 0.00596 | 0.00654 |
| +16.25 | 0.00587 | 0.00631 |
| +16.50 | 0.00576 | 0.00613 |
| +16.75 | 0.00565 | 0.00613 |
| +17.00 | 0.00558 | 0.00629 |
| +17.25 |  | 0.00651 |
| +17.50 |  | 0.00662 |
| +17.75 |  | 0.00652 |

| Element | Phase | Fitted shift (eV) | The fit's uncertainty (eV) | Difference of image energies (eV) |
| --- | --- | --- | --- | --- |
| Cs | CsRbZn3AuH9 (S15) | +0.33 | 0.34 | 0.46 |

| Element | Phase | Reference | Up to five most prominent maxima, in eV (height in Mb) | Misfit to the reference (%) | Shift that aligns them (eV) |
| --- | --- | --- | --- | --- | --- |
| Zn | CsRbZn3AuH9 (S15) | Cs2ZnH4 | +7.3 (0.0438), +16.6 (0.0329) | 19.6 | shapes differ |
| Zn | Cs2ZnH4 | Cs2ZnH4 | +0.6 (0.0488), +7.3 (0.048), +8.9 (0.0418), +16.4 (0.0367) | the reference |  |
| Zn | Rb2ZnH4 | Cs2ZnH4 | +0.8 (0.0577), +8.9 (0.0504), +10.2 (0.0494), +18.3 (0.0283) | 22.2 | shapes differ |
| Zn | Zn2Au | Cs2ZnH4 | +3.8 (0.0409), +7.5 (0.0438), +12.4 (0.0386) | 27.5 | shapes differ |
| Rb | CsRbZn3AuH9 (S15) | Rb2ZnH4 | +1.6 (0.0173), +9.3 (0.017), +15.4 (0.0136) | 17.0 | shapes differ |
| Rb | Rb2ZnH4 | Rb2ZnH4 | +0.9 (0.023), +8.3 (0.0198), +17.3 (0.0151) | the reference |  |
| Cs | CsRbZn3AuH9 (S15) | Cs2ZnH4 | +1.8 (0.00659), +7.6 (0.00674), +9.8 (0.00711) | 12.2 | +0.33 ± 0.46 |
| Cs | Cs2ZnH4 | Cs2ZnH4 | +0.9 (0.008), +6.5 (0.00696), +8.2 (0.00708), +15.7 (0.00665) | the reference |  |

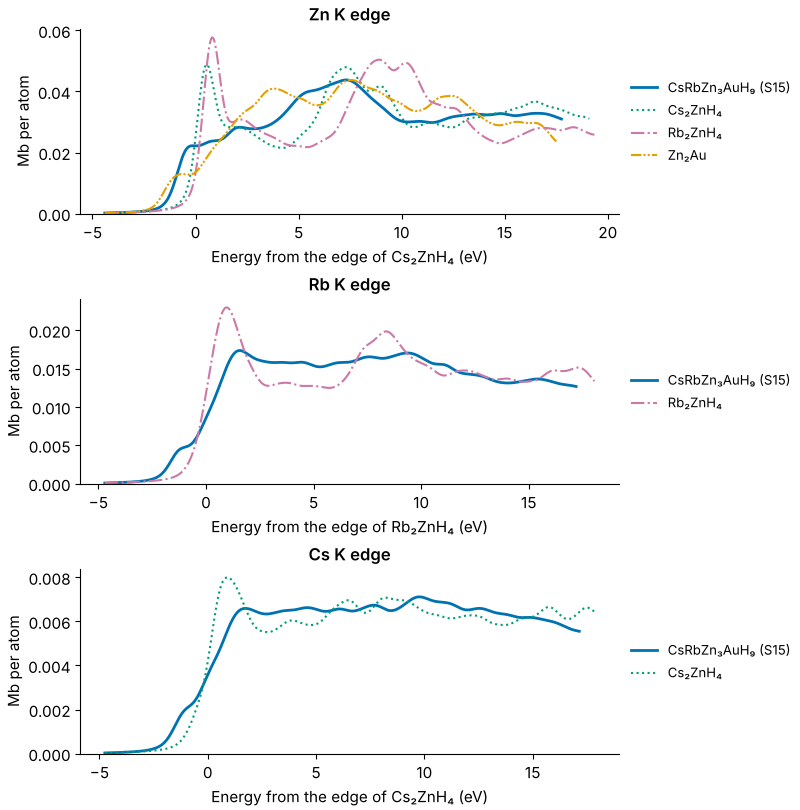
The K edges of a powder of CsRbZn3AuH9 (S15) and of its competing phases, with a whole core hole, in r²SCAN. Lines are broadened by a Gaussian of 0.7 eV and a Lorentzian of 0.4 eV. The hole's lifetime isn't included, and would blur a heavy element's edge much more.

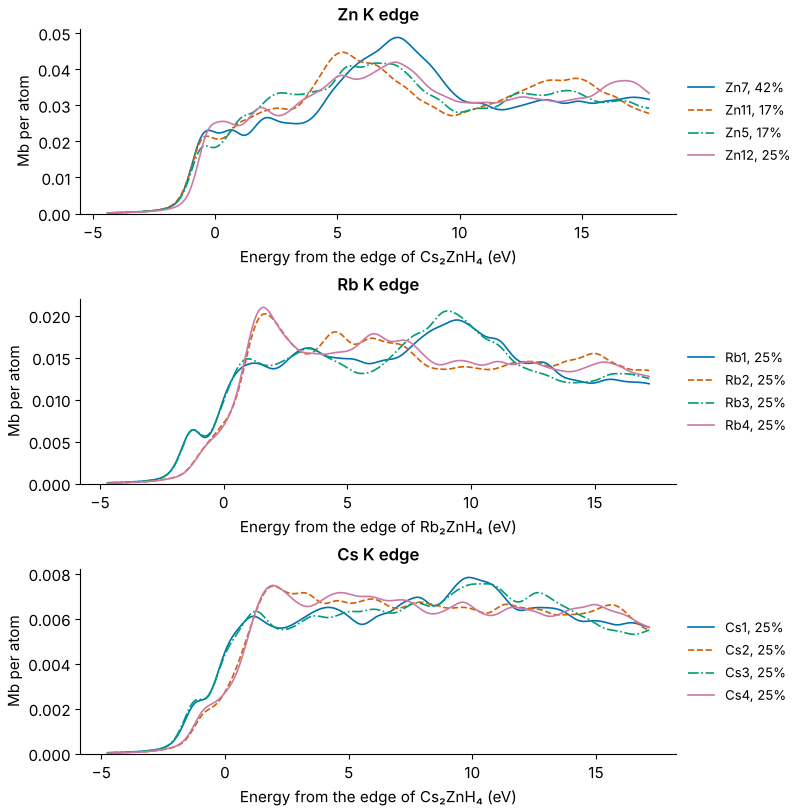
The K edges of single sites of CsRbZn3AuH9 (S15), each with the share of the element's atoms that it stands for.

### Wall times

Each is the whole time from the start to the converged result. Like runs can differ several times over from one machine to another.

```
VASP, r²SCAN, ground state, a hole in Zn5's 1s and its K edge, CsRbZn3AuH9 (S15), 120 atoms, 450 eV, 2×2×2 k-points, then 1380 bands on 3×3×2: 16.7 min on 60 virtual CPU cores (AMD EPYC)
VASP, r²SCAN, ground state, a hole in Zn7's 1s and its K edge, CsRbZn3AuH9 (S15), 120 atoms, 450 eV, 2×2×2 k-points, then 1380 bands on 3×3×2: 38.8 min on 60 virtual CPU cores (AMD EPYC)
VASP, r²SCAN, ground state, a hole in Zn11's 1s and its K edge, CsRbZn3AuH9 (S15), 120 atoms, 450 eV, 2×2×2 k-points, then 1380 bands on 3×3×2: 28.5 min on 60 virtual CPU cores (Intel(R) Xeon(R) Processor)
VASP, r²SCAN, ground state, a hole in Zn12's 1s and its K edge, CsRbZn3AuH9 (S15), 120 atoms, 450 eV, 2×2×2 k-points, then 1380 bands on 3×3×2: 29.1 min on 60 virtual CPU cores (Intel(R) Xeon(R) Processor)
VASP, r²SCAN, ground state, a hole in Rb1's 1s and its K edge, CsRbZn3AuH9 (S15), 120 atoms, 450 eV, 2×2×2 k-points, then 1380 bands on 3×3×2: 62.7 min on 60 virtual CPU cores (Intel(R) Xeon(R) Processor)
VASP, r²SCAN, ground state, a hole in Rb2's 1s and its K edge, CsRbZn3AuH9 (S15), 120 atoms, 450 eV, 2×2×2 k-points, then 1380 bands on 3×3×2: 98.8 min on 60 virtual CPU cores (AMD EPYC)
VASP, r²SCAN, ground state, a hole in Rb3's 1s and its K edge, CsRbZn3AuH9 (S15), 120 atoms, 450 eV, 2×2×2 k-points, then 1380 bands on 3×3×2: 45.6 min on 60 virtual CPU cores (AMD EPYC)
VASP, r²SCAN, ground state, a hole in Rb4's 1s and its K edge, CsRbZn3AuH9 (S15), 120 atoms, 450 eV, 2×2×2 k-points, then 1380 bands on 3×3×2: 81.5 min on 60 virtual CPU cores (AMD EPYC)
VASP, r²SCAN, ground state, a hole in Cs1's 1s and its K edge, CsRbZn3AuH9 (S15), 120 atoms, 450 eV, 2×2×2 k-points, then 1380 bands on 3×3×2: 48.1 min on 60 virtual CPU cores (AMD EPYC)
VASP, r²SCAN, ground state, a hole in Cs2's 1s and its K edge, CsRbZn3AuH9 (S15), 120 atoms, 450 eV, 2×2×2 k-points, then 1380 bands on 3×3×2: 317.2 min on 60 virtual CPU cores (AMD EPYC)
VASP, r²SCAN, ground state, a hole in Cs3's 1s and its K edge, CsRbZn3AuH9 (S15), 120 atoms, 450 eV, 2×2×2 k-points, then 1380 bands on 3×3×2: 69.7 min on 60 virtual CPU cores (AMD EPYC)
VASP, r²SCAN, ground state, a hole in Cs4's 1s and its K edge, CsRbZn3AuH9 (S15), 120 atoms, 450 eV, 2×2×2 k-points, then 1380 bands on 3×3×2: 37.3 min on 60 virtual CPU cores (Intel(R) Xeon(R) Processor)
VASP, r²SCAN, ground state, a hole in Zn1's 1s and its K edge, Cs2ZnH4, 56 atoms, 450 eV, 2×2×2 k-points, then 840 bands on 3×3×3: 5.5 min on 60 virtual CPU cores (Intel(R) Xeon(R) Processor)
VASP, r²SCAN, ground state, a hole in Cs1's 1s and its K edge, Cs2ZnH4, 56 atoms, 450 eV, 2×2×2 k-points, then 840 bands on 3×3×3: 10.9 min on 60 virtual CPU cores (Intel(R) Xeon(R) Processor)
VASP, r²SCAN, ground state, a hole in Cs2's 1s and its K edge, Cs2ZnH4, 56 atoms, 450 eV, 2×2×2 k-points, then 840 bands on 3×3×3: 7.4 min on 60 virtual CPU cores (Intel(R) Xeon(R) Processor)
VASP, r²SCAN, ground state, a hole in Zn1's 1s and its K edge, Rb2ZnH4, 56 atoms, 450 eV, 2×2×2 k-points, then 720 bands on 3×3×3: 6.2 min on 60 virtual CPU cores (Intel(R) Xeon(R) Processor)
VASP, r²SCAN, ground state, a hole in Rb1's 1s and its K edge, Rb2ZnH4, 56 atoms, 450 eV, 2×2×2 k-points, then 720 bands on 3×3×3: 13.4 min on 60 virtual CPU cores (Intel(R) Xeon(R) Processor)
VASP, r²SCAN, ground state, a hole in Rb2's 1s and its K edge, Rb2ZnH4, 56 atoms, 450 eV, 2×2×2 k-points, then 720 bands on 3×3×3: 9.2 min on 60 virtual CPU cores (AMD EPYC)
VASP, r²SCAN, ground state, a hole in Zn2's 1s and its K edge, Zn2Au, 48 atoms, 450 eV, 4×4×4 k-points, then 720 bands on 5×5×5: 29.3 min on 60 virtual CPU cores (Intel(R) Xeon(R) Processor)
```

## Adsorption of small molecules on CsRbZn₃AuH₉, polymorph S15

### Set-up

The slabs are cut from polymorph S15, as DFT relaxed it. Its indices are those of the surface energies.

The adsorption energy is E = E_both − E_slab − E_molecule, which is negative where the molecule binds. It bears on how the crystal takes to air, and on its use as a sensor or a catalyst.

The face is (001), on its best cut. It is the upper side of the (001) slab, whose other side differs and isn't searched. It is in a slab of 60 atoms whose surface cell is 7.08 by 7.80 Å at 93.1°, with one molecule in it. The sites are searched in PET-MAD, an open machine-learned potential trained on r²SCAN, with the D3 dispersion correction added. In each try the molecule is turned at random, lowered at a random place until it touches, and relaxed together with 14 of the slab's atoms. Those over 4 Å under the top are held. Water is also started split, as OH and H. A molecule counts as split if its own bonds have changed. After each try the molecule is taken away and the face relaxed again. If that lies over 0.05 eV under the clean face, the molecule has also set off a change of the face, and E_slab is the changed face's energy. A try doesn't count if it gains over 6 eV, if it only swaps an H with the slab, or if the molecule or a piece of it ends over 4.5 Å from the slab.

### The search

PET-MAD returned −181.1532 eV for the clean slab, and the following for the molecules alone.

| Molecule | Energy (eV) | Bonds (Å) |
| --- | --- | --- |
| H₂O | −15.3019 | O–H 0.96, O–H 0.96 |
| CO₂ | −24.7570 | C–O 1.16, C–O 1.16 |
| CO | −16.0395 | O–C 1.13 |
| NH₃ | −20.7768 | N–H 1.01, N–H 1.01, N–H 1.01 |

#### H₂O

The contacts are the shortest distance from each of the molecule's elements to the slab, and name the molecule's atom first. The height is its mean above the face's outermost atom.

| Started | Ended | Energy (eV) | E_slab (eV) | Adsorption energy (eV) | Its bonds (Å) | Closest contacts (Å) | Height (Å) | Face's largest move (Å) | Counts |
| --- | --- | --- | --- | --- | --- | --- | --- | --- | --- |
| whole | whole | −197.1540 | −181.1532 | −0.699 | O–H 0.97, O–H 0.98 | H–H 1.69, O–H 2.60 | −0.25 | 0.30 | yes |
| split | split | −197.1521 | −181.1532 | −0.697 | O–H 0.97 | H–H 0.75, O–H 0.98 | −0.28 | 2.53 | no: it only swapped an H with the slab |
| whole | whole | −197.1510 | −181.1532 | −0.696 | O–H 0.96, O–H 0.98 | H–H 1.69, O–H 2.63 | 0.14 | 0.49 | yes |
| split | split | −197.1503 | −181.1532 | −0.695 | O–H 0.96 | O–H 0.98, H–H 1.52 | −0.45 | 2.55 | no: it only swapped an H with the slab |
| whole | whole | −197.1449 | −181.1532 | −0.690 | O–H 0.97, O–H 0.97 | H–H 2.05, O–H 2.83 | −0.07 | 0.73 | yes |
| split | whole | −197.1401 | −181.1532 | −0.685 | O–H 0.96, O–H 0.97 | H–H 1.86, O–H 2.81 | 0.30 | 0.64 | yes |
| split | whole | −197.1401 | −181.1532 | −0.685 | O–H 0.96, O–H 0.97 | H–H 1.85, O–H 2.82 | 0.30 | 0.48 | yes |
| whole | whole | −197.1392 | −181.1532 | −0.684 | O–H 0.96, O–H 0.97 | H–H 1.91, O–H 2.86 | 0.33 | 0.39 | yes |
| whole | whole | −197.1326 | −181.1532 | −0.677 | O–H 0.96, O–H 0.97 | H–H 1.99, O–H 2.75 | 0.35 | 0.28 | yes |
| split | whole | −197.1222 | −181.1532 | −0.667 | O–H 0.96, O–H 0.98 | H–H 1.64, O–H 2.58 | 0.29 | 0.40 | yes |
| split | split | −197.0740 | −181.1532 | −0.619 | O–H 0.96 | H–H 0.75, O–Zn 2.03 | −0.12 | 3.15 | yes |
| whole | whole | −197.0710 | −181.1532 | −0.616 | O–H 0.96, O–H 0.97 | H–H 1.90, O–H 2.59 | −0.13 | 0.41 | yes |
| whole | whole | −197.0492 | −181.1532 | −0.594 | O–H 0.96, O–H 0.97 | H–H 2.01, O–H 2.95 | 0.49 | 0.40 | yes |
| whole | whole | −197.0472 | −181.1532 | −0.592 | O–H 0.97, O–H 0.98 | H–H 1.88, O–H 2.82 | 0.40 | 0.41 | yes |
| split | whole | −197.0053 | −181.1532 | −0.550 | O–H 0.96, O–H 0.97 | H–H 2.86, O–Cs 2.99 | 1.32 | 0.45 | yes, though still falling |
| whole | whole | −196.9038 | −181.1532 | −0.449 | O–H 0.96, O–H 0.96 | H–H 2.52, O–Cs 3.13 | 2.39 | 0.25 | yes |
| whole | whole | −196.8938 | −181.1532 | −0.439 | O–H 0.96, O–H 0.96 | O–Cs 3.10, H–H 3.31 | 2.86 | 0.53 | yes |
| whole | whole | −196.8846 | −181.1532 | −0.429 | O–H 0.96, O–H 0.96 | O–Cs 3.13, H–H 3.40 | 2.84 | 0.23 | yes |
| whole | whole | −196.8544 | −181.1532 | −0.399 | O–H 0.96, O–H 0.96 | O–Cs 3.17, H–Cs 3.82 | 2.97 | 0.24 | yes |
| whole | whole | −196.8525 | −181.1532 | −0.397 | O–H 0.96, O–H 0.96 | O–Cs 3.10, H–Cs 3.66 | 3.35 | 0.40 | yes |
| whole | whole | −196.8368 | −181.1532 | −0.382 | O–H 0.96, O–H 0.96 | O–Cs 3.10, H–Cs 3.70 | 3.30 | 0.27 | yes |
| split | split | −196.1796 | −181.1532 | 0.275 | O–H 0.96 | H–Zn 1.58, O–Zn 1.92 | −0.14 | 3.19 | yes, though still falling |
| split | split | −196.1796 | −181.1532 | 0.276 | O–H 0.96 | H–Zn 1.73, O–Zn 1.95 | −0.94 | 0.91 | yes |
| split | split | −196.1746 | −181.1532 | 0.281 | O–H 0.96 | H–Zn 1.74, O–Zn 1.94 | −0.96 | 0.95 | yes |
| split | split | −196.0445 | −181.1532 | 0.411 | O–H 0.96 | H–Au 1.75, O–Zn 1.93 | −0.98 | 1.01 | yes |
| split | split | −195.5424 | −181.1532 | 0.913 | O–H 0.96 | O–H 1.04, H–H 1.43 | −0.12 | 3.54 | no: it only swapped an H with the slab |
| split | split | −195.3563 | −181.1532 | 1.099 | O–H 1.00 | O–Zn 1.88, H–H 1.95 | −1.02 | 2.76 | yes |
| split | split | −194.9012 | −181.1532 | 1.554 | O–H 1.02 | O–Zn 1.85, H–H 1.88 | −0.77 | 2.52 | yes |

#### CO₂

| Started | Ended | Energy (eV) | E_slab (eV) | Adsorption energy (eV) | Its bonds (Å) | Closest contacts (Å) | Height (Å) | Face's largest move (Å) | Counts |
| --- | --- | --- | --- | --- | --- | --- | --- | --- | --- |
| whole | whole | −206.5618 | −181.1532 | −0.652 | C–O 1.16, C–O 1.16 | O–H 2.94, C–H 3.04 | 1.56 | 0.44 | yes |
| whole | whole | −206.5578 | −181.1532 | −0.648 | C–O 1.16, C–O 1.16 | C–H 2.92, O–H 3.01 | 1.44 | 0.60 | yes |
| whole | whole | −206.5551 | −181.1532 | −0.645 | C–O 1.16, C–O 1.17 | C–H 2.93, O–H 3.01 | 1.26 | 0.36 | yes |
| whole | whole | −206.5539 | −181.1532 | −0.644 | C–O 1.16, C–O 1.16 | C–H 2.88, O–H 3.09 | 1.39 | 0.36 | yes |
| whole | whole | −206.5495 | −181.1532 | −0.639 | C–O 1.16, C–O 1.16 | O–H 3.00, C–H 3.07 | 1.76 | 0.35 | yes |
| whole | whole | −206.4953 | −181.1532 | −0.585 | C–O 1.16, C–O 1.16 | O–Cs 3.24, C–H 3.43 | 2.25 | 0.14 | yes |
| whole | whole | −206.4940 | −181.1532 | −0.584 | C–O 1.16, C–O 1.17 | C–H 2.78, O–H 2.92 | 1.74 | 0.17 | yes |
| whole | whole | −206.4762 | −181.1532 | −0.566 | C–O 1.16, C–O 1.16 | C–H 2.73, O–H 2.87 | 1.35 | 0.28 | yes |
| whole | whole | −206.4718 | −181.1532 | −0.562 | C–O 1.16, C–O 1.16 | C–H 2.87, O–H 2.92 | 1.87 | 0.83 | yes |
| whole | whole | −206.4435 | −181.1532 | −0.533 | C–O 1.16, C–O 1.17 | O–Cs 3.82, C–H 4.75 | 4.03 | 0.58 | yes |
| whole | whole | −206.4251 | −181.1532 | −0.515 | C–O 1.16, C–O 1.17 | O–Cs 3.53, C–Cs 4.57 | 3.58 | 0.29 | yes |
| whole | whole | −206.3926 | −181.1532 | −0.482 | C–O 1.16, C–O 1.17 | O–Cs 3.57, C–Cs 4.55 | 3.80 | 0.79 | yes |
| whole | whole | −206.3919 | −181.1532 | −0.482 | C–O 1.16, C–O 1.17 | O–Cs 3.99, C–Cs 4.48 | 4.21 | 0.33 | yes |
| whole | whole | −206.3252 | −181.1532 | −0.415 | C–O 1.16, C–O 1.17 | O–Cs 3.92, C–Cs 4.27 | 4.14 | 0.10 | yes |

#### CO

| Started | Ended | Energy (eV) | E_slab (eV) | Adsorption energy (eV) | Its bonds (Å) | Closest contacts (Å) | Height (Å) | Face's largest move (Å) | Counts |
| --- | --- | --- | --- | --- | --- | --- | --- | --- | --- |
| whole | whole | −197.4831 | −181.1532 | −0.290 | O–C 1.13 | C–H 3.05, O–Cs 3.35 | 1.03 | 0.37 | yes |
| whole | whole | −197.4829 | −181.1532 | −0.290 | O–C 1.13 | O–H 2.93, C–H 3.10 | 1.02 | 0.32 | yes |
| whole | whole | −197.4813 | −181.1532 | −0.289 | O–C 1.13 | C–H 3.04, O–Cs 3.28 | 1.04 | 0.30 | yes |
| whole | whole | −197.4670 | −181.1532 | −0.274 | O–C 1.13 | O–H 2.90, C–H 3.18 | 1.22 | 0.48 | yes |
| whole | whole | −197.4592 | −181.1532 | −0.267 | O–C 1.13 | O–H 2.99, C–H 3.09 | 1.71 | 0.33 | yes |
| whole | whole | −197.4575 | −181.1532 | −0.265 | O–C 1.13 | C–H 2.97, O–H 3.02 | 1.63 | 0.25 | yes |
| whole | whole | −197.4564 | −181.1532 | −0.264 | O–C 1.13 | O–H 2.99, C–H 3.08 | 1.69 | 0.36 | yes |
| whole | whole | −197.4283 | −181.1532 | −0.236 | O–C 1.13 | C–H 3.05, O–H 3.26 | 1.30 | 0.60 | yes |
| whole | whole | −197.4210 | −181.1532 | −0.228 | O–C 1.13 | C–H 3.09, O–H 3.58 | 1.50 | 0.25 | yes |
| whole | whole | −197.3943 | −181.1532 | −0.202 | O–C 1.13 | O–H 5.05, C–H 6.17 | 4.57 | 1.17 | no: it left the face |
| whole | whole | −197.3805 | −181.1532 | −0.188 | O–C 1.13 | C–H 2.91, O–H 3.08 | 1.70 | 0.14 | yes |
| whole | whole | −197.3693 | −181.1532 | −0.177 | O–C 1.13 | C–H 3.66, O–H 3.79 | 2.72 | 0.38 | yes |
| whole | whole | −197.3478 | −181.1532 | −0.155 | O–C 1.13 | C–H 2.73, O–H 3.42 | 1.44 | 0.52 | yes |
| whole | whole | −197.3211 | −181.1532 | −0.128 | O–C 1.13 | C–Cs 3.84, O–Cs 4.26 | 3.74 | 0.13 | yes |

#### NH₃

| Started | Ended | Energy (eV) | E_slab (eV) | Adsorption energy (eV) | Its bonds (Å) | Closest contacts (Å) | Height (Å) | Face's largest move (Å) | Counts |
| --- | --- | --- | --- | --- | --- | --- | --- | --- | --- |
| whole | whole | −202.5292 | −181.1532 | −0.599 | N–H 1.01, N–H 1.02, N–H 1.02 | H–H 2.20, N–H 2.99 | 0.61 | 0.43 | yes |
| whole | whole | −202.5267 | −181.1532 | −0.597 | N–H 1.01, N–H 1.02, N–H 1.02 | H–H 2.20, N–H 3.03 | 0.64 | 0.59 | yes |
| whole | whole | −202.5241 | −181.1532 | −0.594 | N–H 1.01, N–H 1.02, N–H 1.02 | H–H 2.18, N–H 2.98 | 0.57 | 0.56 | yes |
| whole | whole | −202.4691 | −181.1532 | −0.539 | N–H 1.01, N–H 1.02, N–H 1.02 | H–H 2.28, N–H 2.94 | 0.46 | 0.19 | yes |
| whole | whole | −202.4627 | −181.1532 | −0.533 | N–H 1.01, N–H 1.02, N–H 1.02 | H–H 2.30, N–H 2.98 | 0.39 | 0.29 | yes |
| whole | whole | −202.4608 | −181.1532 | −0.531 | N–H 1.01, N–H 1.02, N–H 1.02 | H–H 2.28, N–H 3.00 | 0.39 | 0.32 | yes |
| whole | whole | −202.4486 | −181.1532 | −0.519 | N–H 1.01, N–H 1.01, N–H 1.02 | H–H 2.31, N–H 3.00 | 0.67 | 0.74 | yes |
| whole | whole | −202.4406 | −181.1532 | −0.511 | N–H 1.01, N–H 1.01, N–H 1.02 | H–H 2.33, N–H 2.95 | 0.56 | 1.02 | yes |
| whole | whole | −202.3785 | −181.1532 | −0.449 | N–H 1.01, N–H 1.01, N–H 1.02 | H–H 2.21, N–H 3.17 | 1.32 | 0.90 | yes |
| whole | whole | −202.3781 | −181.1532 | −0.448 | N–H 1.01, N–H 1.01, N–H 1.02 | H–H 2.23, N–H 3.04 | 1.36 | 0.77 | yes |
| whole | whole | −202.3384 | −181.1532 | −0.408 | N–H 1.01, N–H 1.01, N–H 1.02 | H–H 2.53, N–Cs 3.24 | 1.92 | 0.82 | yes |
| whole | whole | −202.2881 | −181.1532 | −0.358 | N–H 1.01, N–H 1.01, N–H 1.01 | N–Cs 3.26, H–H 3.44 | 2.88 | 0.30 | yes |
| whole | whole | −202.2401 | −181.1532 | −0.310 | N–H 1.01, N–H 1.01, N–H 1.01 | N–Cs 3.27, H–Cs 3.69 | 3.41 | 0.40 | yes |
| whole | whole | −202.2357 | −181.1532 | −0.306 | N–H 1.01, N–H 1.01, N–H 1.01 | N–Cs 3.27, H–Cs 3.71 | 3.42 | 0.30 | yes |

For the most strongly bound try, H₂O, E = −197.1540 − (−181.1532) − (−15.3019) = −0.699 eV. The whole search took 8 minutes on a machine with 60 CPU cores.

### The check in DFT

These lowest tries are run as they are in r²SCAN+rVV10, with a dipole correction, a 600 eV cutoff and a 3×3×1 mesh. Forces remain, since DFT relaxes nothing here and the held atoms never moved. For the clean slab VASP printed:

```
       N       E                     dE             d eps       ncg     rms          rms(c)
DAV:   1    -0.597953043316E+03   -0.59795E+03   -0.11001E-03  2772   0.155E-01    0.773E-01
DAV:   2    -0.597953045569E+03   -0.22530E-05   -0.10653E-04  2056   0.892E-02    0.849E-01
DAV:   3    -0.597953051614E+03   -0.60448E-05   -0.60227E-05  1976   0.170E-01    0.137E+00
DAV:   4    -0.597953045675E+03    0.59392E-05   -0.17178E-04  2056   0.304E-01    0.300E-01
DAV:   5    -0.597953045758E+03   -0.83048E-07   -0.38721E-05  1896   0.536E-02
   1 F= -.59795305E+03 E0= -.59795305E+03  d E =-.254042E-14

  FREE ENERGIE OF THE ION-ELECTRON SYSTEM (eV)
  ---------------------------------------------------
  free  energy   TOTEN  =      -597.95304576 eV

  energy  without entropy=     -597.95304576  energy(sigma->0) =     -597.95304576

 dipolmoment           0.000000      0.000000     -0.025237 electrons x Angstroem
```

With H₂O:

```
       N       E                     dE             d eps       ncg     rms          rms(c)
DAV:   1    -0.613954550905E+03   -0.61395E+03   -0.96947E+00  3672   0.302E+01    0.661E+00
DAV:   2    -0.613643855164E+03    0.31070E+00   -0.27919E+00  3624   0.292E+01    0.224E+01
DAV:   3    -0.613681410990E+03   -0.37556E-01   -0.35538E-01  3744   0.393E+00    0.216E+01
DAV:   4    -0.613732415551E+03   -0.51005E-01   -0.36051E-01  3464   0.139E+01    0.190E+01
DAV:   5    -0.613890383097E+03   -0.15797E+00   -0.60192E-01  3992   0.141E+01    0.679E+00
DAV:   6    -0.613932520234E+03   -0.42137E-01   -0.27292E-01  3912   0.668E+00    0.107E+01
DAV:   7    -0.613786437701E+03    0.14608E+00   -0.12938E-01  3704   0.736E+00    0.942E+00
DAV:   8    -0.613712329526E+03    0.74108E-01   -0.11291E-01  4168   0.525E+00    0.884E+00
DAV:   9    -0.613644251569E+03    0.68078E-01   -0.19728E-01  3576   0.851E+00    0.512E+00
DAV:  10    -0.613688530587E+03   -0.44279E-01   -0.49881E-01  3824   0.115E+01    0.279E+00
DAV:  11    -0.613662364252E+03    0.26166E-01   -0.15156E-01  3944   0.524E+00    0.165E+00
DAV:  12    -0.613666813530E+03   -0.44493E-02   -0.85873E-03  3408   0.788E-01    0.175E+00
DAV:  13    -0.613666782500E+03    0.31029E-04   -0.11755E-03  3480   0.199E-01    0.180E+00
DAV:  14    -0.613661649051E+03    0.51334E-02   -0.23483E-03  2872   0.976E-01    0.172E+00
DAV:  15    -0.613662486671E+03   -0.83762E-03   -0.52296E-04  2712   0.212E-01    0.171E+00
DAV:  16    -0.613664491658E+03   -0.20050E-02   -0.32090E-04  2296   0.359E-01    0.175E+00
DAV:  17    -0.613690109926E+03   -0.25618E-01   -0.35004E-02  3184   0.349E+00    0.316E+00
DAV:  18    -0.613693714358E+03   -0.36044E-02   -0.96300E-03  3720   0.598E-01    0.396E+00
DAV:  19    -0.613684942842E+03    0.87715E-02   -0.34620E-03  2896   0.102E+00    0.337E+00
DAV:  20    -0.613666880611E+03    0.18062E-01   -0.21664E-02  3176   0.254E+00    0.193E+00
DAV:  21    -0.613663331597E+03    0.35490E-02   -0.97479E-03  3584   0.110E+00    0.197E+00
DAV:  22    -0.613660170687E+03    0.31609E-02   -0.39360E-03  3160   0.983E-01    0.232E+00
DAV:  23    -0.613659166828E+03    0.10039E-02   -0.17229E-03  3576   0.475E-01    0.265E+00
DAV:  24    -0.613660391356E+03   -0.12245E-02   -0.25166E-04  2568   0.256E-01    0.270E+00
DAV:  25    -0.613655645581E+03    0.47458E-02   -0.14312E-03  3392   0.746E-01    0.224E+00
DAV:  26    -0.613651340220E+03    0.43054E-02   -0.60864E-03  3944   0.108E+00    0.152E+00
DAV:  27    -0.613650245542E+03    0.10947E-02   -0.56928E-03  4016   0.852E-01    0.130E+00
DAV:  28    -0.613650390626E+03   -0.14508E-03   -0.13870E-03  3408   0.241E-01    0.900E-01
DAV:  29    -0.613650707147E+03   -0.31652E-03   -0.35064E-04  2304   0.338E-01    0.835E-01
DAV:  30    -0.613650553680E+03    0.15347E-03   -0.18849E-04  2224   0.336E-01    0.744E-01
DAV:  31    -0.613650474155E+03    0.79525E-04   -0.43872E-04  2912   0.382E-01    0.561E-01
DAV:  32    -0.613650544674E+03   -0.70519E-04   -0.32077E-04  2400   0.126E-01    0.482E-01
DAV:  33    -0.613650552875E+03   -0.82008E-05   -0.10729E-04  2312   0.977E-02
   1 F= -.61365055E+03 E0= -.61365055E+03  d E =-.686082E-92

  FREE ENERGIE OF THE ION-ELECTRON SYSTEM (eV)
  ---------------------------------------------------
  free  energy   TOTEN  =      -613.65055287 eV

  energy  without entropy=     -613.65055287  energy(sigma->0) =     -613.65055287

 dipolmoment           0.000000      0.000000      0.177914 electrons x Angstroem

 POSITION                                       TOTAL-FORCE (eV/Angst)
 -----------------------------------------------------------------------------------
     -0.33326      6.39246      8.30045        -0.035841      0.035829     -0.001601
     -0.06937      4.00625      8.93063        -0.110191     -0.067261      0.071588
      6.17826      6.74268      8.64294         0.006672     -0.007409     -0.006203
      6.50154      3.54247      9.23751         0.066130      0.061572     -0.054465
      3.96093      7.63583      9.75428        -0.004349     -0.000594     -0.072363
      4.31028      2.46317     10.37957         0.019505     -0.031502     -0.047164
      1.53034      6.91408     10.77127        -0.020838      0.007095     -0.053816
      6.68346      1.09533     10.76764        -0.008791     -0.004947     -0.024740
      3.68961      5.16108     11.05552         0.060108     -0.036987      0.066132
      1.91673      2.50895     11.54528        -0.006615     -0.008923     -0.039909
      6.15754      2.87808     14.58506        -0.000374      0.042134     -0.014408
      4.18675      0.22944     14.95702         0.001194     -0.003166     -0.008265
      6.06314      6.39435     15.20326        -0.020243     -0.007775      0.006905
      1.38117      4.32238     15.25306        -0.008411      0.009762     -0.019801
      3.75630      2.97872     15.70457         0.002955      0.025622     -0.017240
      3.66935      5.60232     16.28252         0.002987      0.009187      0.004857
      1.25711      2.09096     16.39699         0.001840      0.003632      0.000672
      1.45924      6.49135     16.82019        -0.003078      0.003553      0.001572
      0.91556      1.59354     16.84505        -0.002266     -0.001008      0.000044
      0.99587      6.86533     17.27887         0.002909     -0.003563     -0.003503
      2.22525      3.99340     18.25566         0.007679      0.023653     -0.021420
      5.90010      7.27489     18.43936        -0.009095     -0.003548      0.021106
      1.85312      3.43902     18.59619        -0.017983     -0.025887      0.006801
      6.27120      2.10774     19.00440        -0.004917     -0.033364      0.019981
      1.59662      0.74781     19.36979         0.002779     -0.003638     -0.006454
      3.54395      6.51419     19.66157         0.012673      0.014813     -0.022402
      5.82623      4.86385     19.74814         0.003126      0.023926      0.018714
      3.96238      2.29233     20.29943         0.006447     -0.042791     -0.001822
      1.40148      2.44095     22.98163         0.121304      0.130856      0.084404
      6.25239      7.66968     23.67799        -0.030750      0.117483     -0.149399
      1.42552      6.01049     23.67917         0.135455      0.007472      0.136925
      3.76344      4.12806     23.98623        -0.099538     -0.011750      0.062610
      6.13147      2.66066     24.24367        -0.027183     -0.013546      0.236806
      3.99780      1.32959     24.62470         0.049792      0.046500      0.004319
      6.15274      5.22836     24.93775         0.011506      0.036242      0.242473
      3.67874      0.74677     24.96823        -0.036623     -0.042221      0.026600
      2.23546      6.26142     25.14127        -0.074867     -0.027243     -0.076062
      3.62729      5.96795     25.68040        -0.011444      0.042494     -0.026813
      2.73667      6.19808     25.97943         0.127573     -0.035641      0.059338
      5.10644      1.02093     10.83207         0.030375      0.034759      0.035425
      3.10439      6.86559     11.05525         0.051785     -0.040768      0.064820
      3.47213      2.61911     11.94320        -0.014557      0.018519      0.004097
      4.61745      2.82346     14.14453         0.001461     -0.032759     -0.022821
      4.49054      6.35302     14.96324        -0.023770     -0.019031     -0.084651
      2.95285      4.40057     15.19753        -0.033366      0.023255      0.019229
      0.02645      0.68918     19.46629         0.002567     -0.023173      0.049835
      5.13854      6.54491     19.81462         0.069576     -0.011988      0.078828
      5.53725      2.29495     20.63025         0.070662      0.032540      0.097402
      6.90887      2.52584     22.69428        -0.184489     -0.147401     -0.224270
     -0.17488      6.02622     23.63259        -0.195113      0.082068     -0.353960
      5.32582      4.10463     23.90698         0.170764     -0.062631     -0.186687
      6.36274      4.32239     17.05093        -0.001128      0.006129     -0.007378
      3.78906      0.87731     17.71541         0.003924     -0.001021     -0.013700
      2.53455      4.45025     21.31479        -0.021676     -0.073388      0.044902
      2.85626      0.32855     21.98329         0.008280      0.037877     -0.046680
      1.80187      1.38116      8.89875         0.016785     -0.024218      0.192904
      0.10940      4.69105     12.33001         0.007512      0.004308      0.028354
      0.82525      0.68393     13.66999         0.001736      0.014579     -0.027896
      1.61082      3.31895     25.84737        -0.052642      0.004252     -0.180271
      3.78020      5.08611     12.81100        -0.014256      0.036235     -0.021965
      4.23741      0.35678     13.20874         0.014003     -0.044353     -0.003518
      6.07250      4.77557     21.47694        -0.030093      0.030598      0.064659
      6.41962      0.01974     21.91627         0.012421     -0.073453      0.089346
 -----------------------------------------------------------------------------------
    total drift:                               -0.000469     -0.004478     -0.000529
```

For H₂O alone:

```
  FREE ENERGIE OF THE ION-ELECTRON SYSTEM (eV)
  ---------------------------------------------------
  free  energy   TOTEN  =       -15.06444121 eV

  energy  without entropy=      -15.06444121  energy(sigma->0) =      -15.06444121
```

So E = −613.6506 − (−597.9530) − (−15.0644) = −0.633 eV, against PET-MAD's −0.699. The largest force on the molecule's atoms is 0.15 eV/Å.

With CO₂:

```
       N       E                     dE             d eps       ncg     rms          rms(c)
DAV:   1    -0.623705709383E+03   -0.62371E+03   -0.10194E+01  3640   0.292E+01    0.681E+00
DAV:   2    -0.623379743571E+03    0.32597E+00   -0.27128E+00  3696   0.285E+01    0.150E+01
DAV:   3    -0.623416582654E+03   -0.36839E-01   -0.38215E-01  3960   0.468E+00    0.131E+01
DAV:   4    -0.623439883106E+03   -0.23300E-01   -0.28481E-01  3480   0.130E+01    0.722E+00
DAV:   5    -0.623413186797E+03    0.26696E-01   -0.24340E-01  3568   0.132E+01    0.473E+00
DAV:   6    -0.623396926680E+03    0.16260E-01   -0.72787E-02  4064   0.370E+00    0.499E+00
DAV:   7    -0.623409171762E+03   -0.12245E-01   -0.19580E-02  4088   0.190E+00    0.740E+00
DAV:   8    -0.623386830832E+03    0.22341E-01   -0.42155E-02  3432   0.420E+00    0.567E+00
DAV:   9    -0.623385911632E+03    0.91920E-03   -0.49127E-02  4008   0.283E+00    0.446E+00
DAV:  10    -0.623386984007E+03   -0.10724E-02   -0.85597E-03  3616   0.497E-01    0.469E+00
DAV:  11    -0.623387339210E+03   -0.35520E-03   -0.89819E-04  3512   0.221E-01    0.451E+00
DAV:  12    -0.623387703690E+03   -0.36448E-03   -0.45664E-04  2800   0.387E-01    0.374E+00
DAV:  13    -0.623388044258E+03   -0.34057E-03   -0.22068E-03  3256   0.714E-01    0.133E+00
DAV:  14    -0.623388373265E+03   -0.32901E-03   -0.83974E-04  2928   0.217E-01    0.902E-01
DAV:  15    -0.623388126166E+03    0.24710E-03   -0.20923E-04  2408   0.208E-01    0.773E-01
DAV:  16    -0.623387564230E+03    0.56194E-03   -0.30519E-04  2568   0.420E-01    0.821E-01
DAV:  17    -0.623386881086E+03    0.68314E-03   -0.19456E-03  3144   0.887E-01    0.767E-01
DAV:  18    -0.623387002227E+03   -0.12114E-03   -0.10646E-03  2952   0.253E-01    0.441E-01
DAV:  19    -0.623387068403E+03   -0.66176E-04   -0.14840E-04  2192   0.138E-01    0.356E-01
DAV:  20    -0.623387121569E+03   -0.53166E-04   -0.71656E-05  2040   0.251E-01
   1 F= -.62338712E+03 E0= -.62338712E+03  d E =-.709883E-22

  FREE ENERGIE OF THE ION-ELECTRON SYSTEM (eV)
  ---------------------------------------------------
  free  energy   TOTEN  =      -623.38712157 eV

  energy  without entropy=     -623.38712157  energy(sigma->0) =     -623.38712157

 dipolmoment           0.000000      0.000000     -0.040171 electrons x Angstroem

 POSITION                                       TOTAL-FORCE (eV/Angst)
 -----------------------------------------------------------------------------------
     -0.33326      6.39246      8.30045        -0.036634      0.036389     -0.000409
     -0.06937      4.00625      8.93063        -0.110967     -0.067615      0.071880
      6.17826      6.74268      8.64294         0.007593     -0.007758     -0.005943
      6.50154      3.54247      9.23751         0.066596      0.062335     -0.054873
      3.96093      7.63583      9.75428        -0.003996     -0.000352     -0.073148
      4.31028      2.46317     10.37957         0.019946     -0.031833     -0.047368
      1.53034      6.91408     10.77127        -0.020776      0.007362     -0.054229
      6.68346      1.09533     10.76764        -0.009262     -0.004920     -0.025112
      3.68961      5.16108     11.05552         0.060122     -0.036863      0.065871
      1.91673      2.50895     11.54528        -0.006734     -0.008746     -0.039999
      6.15754      2.87808     14.58506        -0.002566      0.041960     -0.014595
      4.18675      0.22944     14.95702         0.001889     -0.004549     -0.007860
      6.06314      6.39435     15.20326        -0.022143     -0.007541      0.006922
      1.38117      4.32238     15.25306        -0.008132      0.009868     -0.019681
      3.75630      2.97872     15.70457         0.003543      0.025831     -0.018929
      3.66935      5.60232     16.28252         0.003978      0.010599      0.003135
      1.25711      2.09096     16.39699         0.000989      0.003220      0.001271
      1.45924      6.49135     16.82019        -0.003188      0.003247      0.001258
      0.91556      1.59354     16.84505        -0.001733     -0.000423     -0.000214
      0.99587      6.86533     17.27887         0.002780     -0.003092     -0.002781
      2.22525      3.99340     18.25566         0.006583      0.022841     -0.021060
      5.90010      7.27489     18.43936        -0.009830     -0.006090      0.025898
      1.85312      3.43902     18.59619        -0.017064     -0.025192      0.006276
      6.27120      2.10774     19.00440        -0.005854     -0.031601      0.031751
      1.59662      0.74781     19.36979         0.004351     -0.003936     -0.007211
      3.54395      6.51419     19.66157         0.024036      0.012077     -0.018790
      5.82623      4.86385     19.74814         0.005775      0.008540      0.042768
      3.96238      2.29233     20.29943         0.006614     -0.052474     -0.000977
      1.39126      2.42463     22.98235         0.145586      0.157777      0.131255
      6.33696      7.65734     23.67155        -0.070420      0.156396     -0.155180
      1.48254      5.95203     23.70141         0.084639     -0.004576      0.155706
      3.77576      4.15013     23.91217        -0.098592     -0.012469      0.082924
      6.10087      2.67424     24.25960        -0.010052     -0.050239      0.304593
      4.20476      0.93930     24.61005         0.074574      0.038055      0.002581
      6.16693      5.24093     24.93007         0.033651      0.027118      0.302157
      3.72205      0.45885     24.91648        -0.061826     -0.046639      0.002019
      5.39522      1.73966     27.28508         0.136076      0.011583     -0.345637
      4.25550      1.93121     27.40219        -0.006792      0.022090      0.119266
      6.53474      1.54810     27.16936        -0.114972      0.014354      0.182405
      5.10644      1.02093     10.83207         0.031094      0.031777      0.037765
      3.10439      6.86559     11.05525         0.051598     -0.039132      0.067565
      3.47213      2.61911     11.94320        -0.013633      0.018848      0.009474
      4.61745      2.82346     14.14453         0.004012     -0.030986     -0.024395
      4.49054      6.35302     14.96324        -0.022012     -0.020667     -0.086421
      2.95285      4.40057     15.19753        -0.031076      0.024001      0.016089
      0.02645      0.68918     19.46629         0.013999     -0.022150      0.044814
      5.13854      6.54491     19.81462         0.078334      0.012942      0.114903
      5.53725      2.29495     20.63025         0.081948      0.019189      0.147408
      6.89230      2.51758     22.72388        -0.148485     -0.156146     -0.353716
     -0.10745      6.01634     23.63736        -0.173266      0.091525     -0.436433
      5.33510      4.14188     23.89833         0.131773     -0.065298     -0.172404
      6.36274      4.32239     17.05093        -0.000233      0.006192     -0.008972
      3.78906      0.87731     17.71541        -0.000420     -0.001229     -0.017954
      2.53455      4.45025     21.31479        -0.037107     -0.080704      0.016312
      2.86251      0.31675     21.99456         0.001601      0.022664     -0.065655
      1.80187      1.38116      8.89875         0.016171     -0.023359      0.183472
      0.10940      4.69105     12.33001         0.006974      0.004673      0.026977
      0.82525      0.68393     13.66999         0.001638      0.014208     -0.027146
      1.72331      3.54329     25.72860        -0.072159      0.002268     -0.223086
      3.78020      5.08611     12.81100        -0.011303      0.023993      0.002130
      4.23741      0.35678     13.20874         0.014057     -0.033274     -0.002305
      6.07250      4.77557     21.47694         0.038199      0.043745      0.050907
      6.44689      0.01790     21.91790        -0.029487     -0.107814      0.074732
 -----------------------------------------------------------------------------------
    total drift:                                0.002075     -0.012641     -0.005056
```

For CO₂ alone:

```
  FREE ENERGIE OF THE ION-ELECTRON SYSTEM (eV)
  ---------------------------------------------------
  free  energy   TOTEN  =       -25.19075556 eV

  energy  without entropy=      -25.19075556  energy(sigma->0) =      -25.19075556
```

So E = −623.3871 − (−597.9530) − (−25.1908) = −0.243 eV, against PET-MAD's −0.652. The largest force on the molecule's atoms is 0.37 eV/Å.

With H₂O, split:

```
       N       E                     dE             d eps       ncg     rms          rms(c)
DAV:   1    -0.614434986423E+03   -0.61443E+03   -0.10756E+01  3816   0.425E+01    0.820E+00
DAV:   2    -0.613788623410E+03    0.64636E+00   -0.40566E+00  4000   0.331E+01    0.540E+00
DAV:   3    -0.613729111705E+03    0.59512E-01   -0.89470E-01  3912   0.117E+01    0.336E+00
DAV:   4    -0.613683176231E+03    0.45935E-01   -0.28427E-01  3744   0.604E+00    0.120E+00
DAV:   5    -0.613684984792E+03   -0.18086E-02   -0.10800E-01  4016   0.503E+00    0.108E+00
DAV:   6    -0.613687056924E+03   -0.20721E-02   -0.31003E-02  3992   0.264E+00    0.682E-01
DAV:   7    -0.613688696323E+03   -0.16394E-02   -0.13972E-02  4048   0.142E+00    0.555E-01
DAV:   8    -0.613691403898E+03   -0.27076E-02   -0.62556E-03  4008   0.790E-01    0.187E-01
DAV:   9    -0.613692529021E+03   -0.11251E-02   -0.30586E-03  4128   0.534E-01    0.279E-01
DAV:  10    -0.613693284120E+03   -0.75510E-03   -0.89275E-04  3872   0.175E-01    0.295E-01
DAV:  11    -0.613694647952E+03   -0.13638E-02   -0.58919E-04  3192   0.251E-01    0.158E-01
DAV:  12    -0.613696473947E+03   -0.18260E-02   -0.85954E-04  2832   0.280E-01    0.800E-02
DAV:  13    -0.613697233248E+03   -0.75930E-03   -0.22697E-04  2400   0.134E-01    0.926E-02
DAV:  14    -0.613697437022E+03   -0.20377E-03   -0.81957E-05  2176   0.978E-02    0.443E-02
DAV:  15    -0.613697978072E+03   -0.54105E-03   -0.22348E-04  2496   0.139E-01    0.279E-02
DAV:  16    -0.613698307973E+03   -0.32990E-03   -0.10584E-04  2192   0.724E-02    0.141E-02
DAV:  17    -0.613698498585E+03   -0.19061E-03   -0.34966E-05  1928   0.603E-02    0.175E-02
DAV:  18    -0.613698664594E+03   -0.16601E-03   -0.50869E-05  1976   0.827E-02    0.686E-03
DAV:  19    -0.613698806222E+03   -0.14163E-03   -0.51565E-05  1968   0.494E-02    0.828E-03
DAV:  20    -0.613698842204E+03   -0.35982E-04   -0.29714E-05  2016   0.506E-02
   1 F= -.61369884E+03 E0= -.61369884E+03  d E =-.937854E-57

  FREE ENERGIE OF THE ION-ELECTRON SYSTEM (eV)
  ---------------------------------------------------
  free  energy   TOTEN  =      -613.69884220 eV

  energy  without entropy=     -613.69884220  energy(sigma->0) =     -613.69884220

 dipolmoment           0.000000      0.000000     -0.048376 electrons x Angstroem

 POSITION                                       TOTAL-FORCE (eV/Angst)
 -----------------------------------------------------------------------------------
     -0.33326      6.39246      8.30045        -0.033766      0.034344     -0.002335
     -0.06937      4.00625      8.93063        -0.109745     -0.066681      0.071454
      6.17826      6.74268      8.64294         0.004753     -0.006252     -0.004348
      6.50154      3.54247      9.23751         0.065470      0.061055     -0.053825
      3.96093      7.63583      9.75428        -0.003302      0.000377     -0.071588
      4.31028      2.46317     10.37957         0.020642     -0.033074     -0.046442
      1.53034      6.91408     10.77127        -0.020453      0.007246     -0.053331
      6.68346      1.09533     10.76764        -0.010657     -0.005192     -0.024435
      3.68961      5.16108     11.05552         0.060239     -0.037297      0.065545
      1.91673      2.50895     11.54528        -0.006299     -0.008885     -0.039359
      6.15754      2.87808     14.58506        -0.002923      0.041387     -0.014901
      4.18675      0.22944     14.95702         0.001663     -0.004403     -0.007027
      6.06314      6.39435     15.20326        -0.021637     -0.007353      0.007294
      1.38117      4.32238     15.25306        -0.007250      0.009332     -0.019927
      3.75630      2.97872     15.70457         0.003668      0.025499     -0.018890
      3.66935      5.60232     16.28252         0.003371      0.009734      0.002042
      1.25711      2.09096     16.39699         0.002168      0.005937      0.000167
      1.45924      6.49135     16.82019        -0.000626      0.001256     -0.000709
      0.91556      1.59354     16.84505        -0.002868     -0.003554      0.001765
      0.99587      6.86533     17.27887         0.000523     -0.001492     -0.000088
      2.22525      3.99340     18.25566         0.008516      0.024268     -0.021914
      5.90010      7.27489     18.43936        -0.016021     -0.006494      0.030223
      1.85312      3.43902     18.59619        -0.017332     -0.027271      0.007709
      6.27120      2.10774     19.00440        -0.008449     -0.036884      0.041405
      1.59662      0.74781     19.36979         0.008917     -0.003123      0.008198
      3.54395      6.51419     19.66157         0.025608      0.023499     -0.016345
      5.82623      4.86385     19.74814        -0.047240      0.036517     -0.050428
      3.96238      2.29233     20.29943         0.033647     -0.060338      0.006768
      1.41760      2.45216     22.94560         0.143356      0.139241      0.145697
      6.44128      7.68372     23.62532        -0.032308      0.135853     -0.051316
      1.59485      5.90002     23.63974         0.095346      0.013197      0.100018
      3.72487      4.05866     23.95199        -0.069723      0.007793      0.068239
      6.12410      2.56804     24.20764         0.024000     -0.055767      0.215551
      4.48644      0.67046     24.84793         0.037334      0.022346      0.024200
      0.49878      0.26109     25.95515        -0.017608      0.001707     -0.013650
      3.95927      0.26937     25.19648        -0.037437     -0.023896     -0.029524
      5.66461      5.85723     25.58523         0.030719     -0.052785     -0.067272
      0.56307      0.35225     26.69522         0.010594     -0.000323      0.001979
      6.26957      5.20337     25.22165        -0.042470      0.040507      0.319536
      5.10644      1.02093     10.83207         0.032604      0.031566      0.038585
      3.10439      6.86559     11.05525         0.052455     -0.037808      0.069085
      3.47213      2.61911     11.94320        -0.010642      0.019395      0.010878
      4.61745      2.82346     14.14453         0.002815     -0.031534     -0.024761
      4.49054      6.35302     14.96324        -0.024424     -0.021691     -0.087115
      2.95285      4.40057     15.19753        -0.031040      0.024327      0.016637
      0.02645      0.68918     19.46629         0.040586     -0.019397     -0.018245
      5.13854      6.54491     19.81462         0.049953     -0.033844      0.062162
      5.53725      2.29495     20.63025         0.054899      0.046869      0.050427
      6.92762      2.50571     22.66994        -0.188054     -0.148711     -0.182611
      0.00742      6.01343     23.54635        -0.200657      0.045491     -0.358167
      5.28265      3.99958     23.87134         0.169420     -0.018605     -0.210475
      6.36274      4.32239     17.05093        -0.001607      0.007860     -0.010060
      3.78906      0.87731     17.71541        -0.002476     -0.005742     -0.020170
      2.53455      4.45025     21.31479        -0.002204     -0.060230     -0.039692
      2.90995      0.35071     22.02793         0.023827      0.009896     -0.044626
      1.80187      1.38116      8.89875         0.016740     -0.023823      0.183661
      0.10940      4.69105     12.33001         0.006776      0.004462      0.027150
      0.82525      0.68393     13.66999         0.001974      0.014046     -0.027723
      1.56318      3.52972     25.75013        -0.105970      0.095662     -0.236852
      3.78020      5.08611     12.81100        -0.011153      0.025501      0.009975
      4.23741      0.35678     13.20874         0.016037     -0.035616     -0.001351
      6.07250      4.77557     21.47694         0.060779     -0.030506      0.237212
      6.04848      7.79080     21.90325        -0.023060     -0.057599      0.045937
 -----------------------------------------------------------------------------------
    total drift:                               -0.005544      0.000231     -0.018001
```

So E = −613.6988 − (−597.9530) − (−15.0644) = −0.681 eV, against PET-MAD's −0.619. The largest force on the molecule's atoms is 0.32 eV/Å.

With NH₃:

```
       N       E                     dE             d eps       ncg     rms          rms(c)
DAV:   1    -0.618915074614E+03   -0.61892E+03   -0.99666E+00  3672   0.289E+01    0.620E+00
DAV:   2    -0.618581789579E+03    0.33329E+00   -0.26730E+00  3728   0.284E+01    0.202E+01
DAV:   3    -0.618622083221E+03   -0.40294E-01   -0.37226E-01  3648   0.395E+00    0.196E+01
DAV:   4    -0.618697084133E+03   -0.75001E-01   -0.41425E-01  3536   0.141E+01    0.174E+01
DAV:   5    -0.618841506982E+03   -0.14442E+00   -0.50267E-01  3928   0.120E+01    0.692E+00
DAV:   6    -0.618876509867E+03   -0.35003E-01   -0.22834E-01  3824   0.614E+00    0.934E+00
DAV:   7    -0.618746807118E+03    0.12970E+00   -0.11796E-01  3736   0.683E+00    0.860E+00
DAV:   8    -0.618654261590E+03    0.92546E-01   -0.13396E-01  3888   0.589E+00    0.821E+00
DAV:   9    -0.618599014139E+03    0.55247E-01   -0.13779E-01  3760   0.568E+00    0.594E+00
DAV:  10    -0.618596945505E+03    0.20686E-02   -0.31123E-01  3600   0.925E+00    0.162E+00
DAV:  11    -0.618595295942E+03    0.16496E-02   -0.87433E-02  3752   0.345E+00    0.126E+00
DAV:  12    -0.618592561090E+03    0.27349E-02   -0.98935E-03  3424   0.121E+00    0.836E-01
DAV:  13    -0.618596503809E+03   -0.39427E-02   -0.59044E-03  3128   0.142E+00    0.102E+00
DAV:  14    -0.618589608946E+03    0.68949E-02   -0.18695E-02  3448   0.273E+00    0.612E-01
DAV:  15    -0.618590253700E+03   -0.64475E-03   -0.10739E-02  3592   0.106E+00    0.540E-01
DAV:  16    -0.618591302463E+03   -0.10488E-02   -0.10483E-02  3504   0.177E+00    0.455E-01
DAV:  17    -0.618591711449E+03   -0.40899E-03   -0.20224E-03  3424   0.259E-01    0.533E-01
DAV:  18    -0.618591624494E+03    0.86954E-04   -0.12122E-04  2088   0.133E-01    0.505E-01
DAV:  19    -0.618590707937E+03    0.91656E-03   -0.16860E-03  3048   0.720E-01    0.261E-01
DAV:  20    -0.618590532201E+03    0.17574E-03   -0.19603E-03  3472   0.610E-01    0.775E-02
DAV:  21    -0.618590623803E+03   -0.91602E-04   -0.42453E-04  2888   0.117E-01    0.649E-02
DAV:  22    -0.618590628727E+03   -0.49243E-05   -0.28257E-05  1984   0.474E-02
   1 F= -.61859063E+03 E0= -.61859063E+03  d E =-.351150E-38

  FREE ENERGIE OF THE ION-ELECTRON SYSTEM (eV)
  ---------------------------------------------------
  free  energy   TOTEN  =      -618.59062873 eV

  energy  without entropy=     -618.59062873  energy(sigma->0) =     -618.59062873

 dipolmoment           0.000000      0.000000     -0.050797 electrons x Angstroem

 POSITION                                       TOTAL-FORCE (eV/Angst)
 -----------------------------------------------------------------------------------
     -0.33326      6.39246      8.30045        -0.033397      0.034202     -0.001723
     -0.06937      4.00625      8.93063        -0.109490     -0.066440      0.071688
      6.17826      6.74268      8.64294         0.004520     -0.005984     -0.003464
      6.50154      3.54247      9.23751         0.065265      0.060813     -0.053353
      3.96093      7.63583      9.75428        -0.003249      0.000406     -0.072087
      4.31028      2.46317     10.37957         0.020652     -0.032895     -0.047065
      1.53034      6.91408     10.77127        -0.021077      0.007021     -0.053831
      6.68346      1.09533     10.76764        -0.010429     -0.005184     -0.024769
      3.68961      5.16108     11.05552         0.060330     -0.037485      0.065222
      1.91673      2.50895     11.54528        -0.007030     -0.008864     -0.039835
      6.15754      2.87808     14.58506        -0.002651      0.041814     -0.014927
      4.18675      0.22944     14.95702         0.001683     -0.004352     -0.007515
      6.06314      6.39435     15.20326        -0.021880     -0.007855      0.006807
      1.38117      4.32238     15.25306        -0.007655      0.009671     -0.019913
      3.75630      2.97872     15.70457         0.003610      0.025893     -0.019161
      3.66935      5.60232     16.28252         0.003700      0.009813      0.003392
      1.25711      2.09096     16.39699         0.003004      0.006201     -0.001711
      1.45924      6.49135     16.82019         0.000091      0.000337     -0.001969
      0.91556      1.59354     16.84505        -0.003538     -0.003757      0.002831
      0.99587      6.86533     17.27887        -0.000221     -0.000541      0.000632
      2.22525      3.99340     18.25566         0.008823      0.025565     -0.022421
      5.90010      7.27489     18.43936        -0.011523     -0.007648      0.026864
      1.85312      3.43902     18.59619        -0.018832     -0.028556      0.008382
      6.27120      2.10774     19.00440        -0.005665     -0.042630      0.031190
      1.59662      0.74781     19.36979         0.006824     -0.003004     -0.002626
      3.54395      6.51419     19.66157         0.021620      0.020736     -0.013262
      5.82623      4.86385     19.74814        -0.005497      0.009176      0.029575
      3.96238      2.29233     20.29943         0.015112     -0.057992      0.009636
      1.40111      2.44030     22.98615         0.157937      0.116594      0.130106
      6.23791      7.60080     23.66609        -0.014243      0.140895     -0.066179
      1.44773      5.98529     23.72253         0.112522     -0.002253      0.158730
      3.76469      4.08517     23.91582        -0.124678     -0.012449      0.087401
      6.09804      2.62089     24.22359        -0.002813     -0.021630      0.264098
      4.14212      0.87996     24.82052         0.032497      0.030305      0.007508
      6.15058      5.18995     24.92600         0.040190      0.067748      0.303574
      3.66650      0.38654     25.11960        -0.040432     -0.010624     -0.009291
      6.21952      1.32899     26.18155         0.001440      0.044929     -0.073609
      0.20835      0.22282     25.73625         0.005312      0.008033     -0.051218
      6.91416      0.39012     27.30978        -0.020810     -0.077719      0.019581
      0.02788      0.91476     26.46316         0.019018     -0.023210      0.109430
      5.10644      1.02093     10.83207         0.032268      0.031589      0.039492
      3.10439      6.86559     11.05525         0.052512     -0.038023      0.069602
      3.47213      2.61911     11.94320        -0.011562      0.019463      0.010435
      4.61745      2.82346     14.14453         0.003067     -0.031616     -0.026029
      4.49054      6.35302     14.96324        -0.022960     -0.021293     -0.088452
      2.95285      4.40057     15.19753        -0.032001      0.023521      0.014945
      0.02645      0.68918     19.46629         0.027442     -0.026475      0.070946
      5.13854      6.54491     19.81462         0.062356     -0.017941      0.073206
      5.53725      2.29495     20.63025         0.067669      0.018148      0.102965
      6.91514      2.51524     22.68856        -0.210630     -0.161530     -0.247316
     -0.13731      5.97720     23.63471        -0.185984      0.093735     -0.420263
      5.32362      4.08025     23.89512         0.112048     -0.035017     -0.207209
      6.36274      4.32239     17.05093        -0.000180      0.005844     -0.009606
      3.78906      0.87731     17.71541        -0.001811     -0.002903     -0.014006
      2.53455      4.45025     21.31479        -0.030599     -0.063588      0.030874
      2.86668      0.32829     22.02423         0.021857      0.019056     -0.050328
      1.80187      1.38116      8.89875         0.016382     -0.024111      0.189545
      0.10940      4.69105     12.33001         0.006808      0.004556      0.027652
      0.82525      0.68393     13.66999         0.001823      0.014049     -0.027347
      1.67363      3.51049     25.81412        -0.021619      0.083599     -0.292457
      3.78020      5.08611     12.81100        -0.011702      0.024001      0.010548
      4.23741      0.35678     13.20874         0.015662     -0.033596     -0.006804
      6.07250      4.77557     21.47694         0.021744     -0.004910      0.016790
      6.43347      0.00572     21.91760        -0.031632     -0.075641     -0.003900
 -----------------------------------------------------------------------------------
    total drift:                               -0.001462      0.000727      0.000203
```

For NH₃ alone:

```
  FREE ENERGIE OF THE ION-ELECTRON SYSTEM (eV)
  ---------------------------------------------------
  free  energy   TOTEN  =       -20.19720939 eV

  energy  without entropy=      -20.19720939  energy(sigma->0) =      -20.19720939
```

So E = −618.5906 − (−597.9530) − (−20.1972) = −0.440 eV, against PET-MAD's −0.599. The largest force on the molecule's atoms is 0.11 eV/Å.

### Result

| Molecule | PET-MAD (eV) | DFT at that geometry, where checked (eV) | Closest contacts (Å) |
| --- | --- | --- | --- |
| H₂O | −0.70 | −0.63 | H–H 1.69, O–H 2.60 |
| CO₂ | −0.65 | −0.24 | O–H 2.94, C–H 3.04 |
| H₂O, split | −0.62 | −0.68 | H–H 0.75, O–Zn 2.03 |
| NH₃ | −0.60 | −0.44 | H–H 2.20, N–H 2.99 |
| CO | −0.29 |  | C–H 3.05, O–Cs 3.35 |

DFT differs from PET-MAD by +0.07, +0.41, −0.06 and +0.16 eV. The largest in size, 0.41 eV, is taken as PET-MAD's error bar for the molecules that were checked.

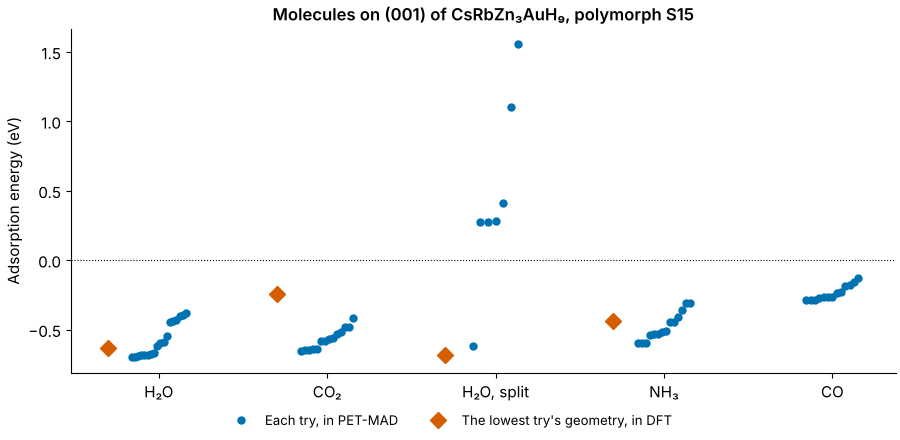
The adsorption energy at the end of each try that counts. Below zero the molecule is bound.

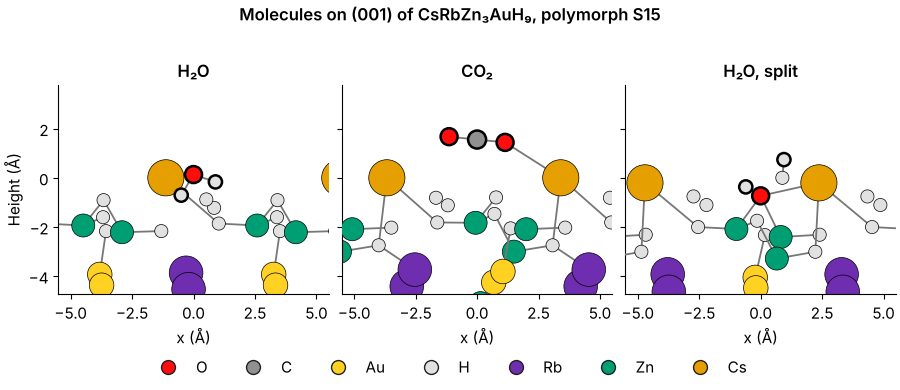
The geometries of the most strongly bound molecules in PET-MAD, seen along y, with a slice of the slab 7.2 Å deep. The molecule's atoms have heavy outlines and are drawn in front, and heights are from the face's outermost atom, which can lie outside the slice.

### Limits

These are static energies at 0 K for one molecule in each cell, with no zero-point energy or entropy. No barrier to splitting was calculated, and a search from random starts can miss the lowest site. Molecules with a spin, such as O₂, were left out, as PET-MAD has none. CO₂ was only started straight, and its lowest try stayed nearly so. Bent and bonded to the face, it might bind far more strongly. A try of CO that ended 5.1 Å from the slab still has −0.20 eV, so PET-MAD probably overbinds this molecule by about that much. Under H₂O, split, an atom of the face moves 3.1 Å. Spin–orbit coupling is left out, though it is strong in Au.
